# Simulated properties of LiGaPdI4, polymorph S41

The nominal charges in LiGaPdI4 are Li +1, Ga +1, Pd +2 and I -1. A structure search gave the polymorphs and their orderings their names. “The learned potential” is the interatomic potential of that search. Our DFT code, like VASP, is a plane-wave DFT code. These logs supplement a report on the compound, whose other calculations supply the inputs that aren't derived here.

S41, an ordered state, as relaxed in r²SCAN+rVV10 with no U, in fractional coordinates:
P1; a 7.459, b 8.098, c 8.242, α 60.6, β 87.1, γ 90.0
Li 0.493 0.350 0.007
Li 0.492 0.857 0.007
Ga 0.912 0.620 0.974
Ga 0.989 0.055 0.104
Pd 0.096 0.894 0.930
Pd 0.096 0.390 0.930
I 0.802 0.990 0.733
I 0.659 0.489 0.238
I 0.175 0.716 0.287
I 0.321 0.726 0.761
I 0.175 0.212 0.288
I 0.325 0.227 0.760
I 0.663 0.983 0.248
I 0.802 0.491 0.733
Li has 6 I at 2.94–3.04 Å; Ga has 3 I at 2.59–2.82 Å; Pd has 4 I at 2.67–2.87 Å; Ga–Pd contacts of 2.47–2.48 Å.
By those neighbours, the Li polyhedra share edges with one another and form chains; no two Ga share an anion; the Pd polyhedra share corners with one another and form chains. All the bonds between cations and anions together form sheets.

A calculation below may use another cell or other axes, or relax the structure again.

## Magnetism of LiGaPdI4, polymorph S41

These runs look for the magnetic ground state. They fix a Hubbard U, try several fillings of the open shells, and go on to compare spin orders where there are any to compare.

Starting structure, polymorph S41, as r²SCAN+rVV10 relaxed it
atoms  volume (Å³ an atom)
14     30.937

Our DFT code, linear response in r²SCAN+U, polymorph S41, in a first state, with U in = Pd 4.0 eV, cell repeated 1×1×1
Crystal: 14 atoms, lattice volume = 433.121 Å³
Pd (atom 4 and its equivalents): n₀ = 9.4425, χ₀ = -0.1680 eV⁻¹, χ = -0.0858 eV⁻¹, U = 5.683 eV
Pd (atom 5 and its equivalents): n₀ = 9.4421, χ₀ = -0.1681 eV⁻¹, χ = -0.0859 eV⁻¹, U = 5.682 eV

U by element, polymorph S41. The U used comes from the state before the last search, as the mean over that element's sites, and the last column is how far it moves when recalculated in that search's lowest state
element  U used (eV)  from             change (eV)
Pd       5.68         linear response  no usable value

Occupation-matrix control in r²SCAN+U, polymorph S41, Pd with 8 electrons: 12 of 12 starts converged, and the lowest 12 end within 1 meV an ion of each other
above lowest (eV an ion)  gap (eV)  moments (μB)
0.0000                    0.83      Pd +0.00,+0.00

Our DFT code, U-ramping in r²SCAN+U, polymorph S41 (some columns)
ramp step   1: up U = 0.0000 eV  F+E_penalty+E_count = -82196.16919294 eV  (n_scf = 18, accepted)
ramp step   2: up U = 0.2500 eV  F+E_penalty+E_count = -82196.02044361 eV  (n_scf = 10, accepted)
ramp step   3: up U = 0.5000 eV  F+E_penalty+E_count = -82195.87328054 eV  (n_scf = 10, accepted)
ramp step   4: up U = 1.0000 eV  F+E_penalty+E_count = -82195.58372200 eV  (n_scf = 10, accepted)
ramp step   5: up U = 1.5000 eV  F+E_penalty+E_count = -82195.30053281 eV  (n_scf = 10, accepted)
ramp step   6: up U = 2.2500 eV  F+E_penalty+E_count = -82194.88771440 eV  (n_scf = 11, accepted)
ramp step   7: up U = 3.0000 eV  F+E_penalty+E_count = -82194.48926388 eV  (n_scf = 11, accepted)
ramp step   8: up U = 3.7500 eV  F+E_penalty+E_count = -82194.10515891 eV  (n_scf = 11, accepted)
ramp step   9: up U = 4.5000 eV  F+E_penalty+E_count = -82193.73533534 eV  (n_scf = 10, accepted)
ramp step  10: up U = 5.2500 eV  F+E_penalty+E_count = -82193.37968260 eV  (n_scf = 10, accepted)
ramp step  11: up U = 5.6800 eV  F+E_penalty+E_count = -82193.18210659 eV  (n_scf = 10, accepted)

The routes to the ground state at that U, polymorph S41. Each is named for its start, which the run is free to leave. The fillings tried have the nominal charge's count of electrons, or one within an electron of it. Where none of them beat the state that the search began with, an element's lowest filling is that state's
route                          E (eV)        gap (eV)  moments (μB)
lowest of all                  -82193.18211  0.826     Pd -0.00,+0.00
each element's lowest filling  -82193.18211  0.826     Pd +0.00,+0.00
Our code's search              -82193.18211  0.826     Pd +0.00,+0.00
U-ramping                      -82193.18211  0.826     Pd +0.00,+0.00

### Limits

An order is the lowest only among the collinear ones that were tried, and on the one state of the open shells that they started from. Any temperature is for classical spins with fitted couplings. For an open f shell that isn't half filled, those leave out the shell's large anisotropy, and the temperature is no prediction.

## Charges and bonding of LiGaPdI4 in polymorph S41

It is one ordered structure, in space group Cm.

Bader's analysis divides space at the surfaces across which the electron density has no gradient, so that each nucleus has a basin. The basins were found in the density of all electrons, rebuilt from the projector-augmented waves, with the weights of Yu and Trinkle in critic2. The smooth valence density was then added up in them, since a grid can't resolve the cusps at the nuclei.

The cell has 14 atoms, and these vectors in Å, which fix the axes x, y and z and all fractional coordinates: a₁ = (7.4589, -0.0006, -0.0128); a₂ = (0.0009, 8.0977, 0.0029); a₃ = (0.4287, 4.0394, 7.1716). The density is that of r²SCAN+rVV10 in VASP at 600 eV, on a 3×4×3 mesh of k-points, and is tabulated on a grid of 128×144×144 points.

```
       N       E                     dE             d eps       ncg     rms          rms(c)
DAV:   1    -0.276531414102E+03   -0.27653E+03   -0.34413E+00  3648   0.114E+01    0.420E+00
DAV:   2    -0.276529705112E+03    0.17090E-02   -0.38667E-01  5128   0.595E+00    0.424E+00
DAV:   3    -0.276534761245E+03   -0.50561E-02   -0.48641E-02  4848   0.137E+00    0.348E+00
DAV:   4    -0.276538333651E+03   -0.35724E-02   -0.39477E-02  5136   0.205E+00    0.237E+00
DAV:   5    -0.276538042036E+03    0.29162E-03   -0.90000E-03  4948   0.827E-01    0.204E+00
DAV:   6    -0.276538151856E+03   -0.10982E-03   -0.82911E-03  5312   0.496E-01    0.141E+00
DAV:   7    -0.276536285131E+03    0.18667E-02   -0.29176E-03  4840   0.654E-01    0.377E-01
DAV:   8    -0.276536745630E+03   -0.46050E-03   -0.15057E-03  4840   0.232E-01    0.576E-01
DAV:   9    -0.276536732140E+03    0.13490E-04   -0.19850E-04  3812   0.533E-02    0.555E-01
DAV:  10    -0.276536675754E+03    0.56386E-04   -0.53783E-05  4288   0.338E-02    0.534E-01
DAV:  11    -0.276536553430E+03    0.12232E-03   -0.73550E-06  2728   0.175E-02    0.365E-01
DAV:  12    -0.276536436595E+03    0.11684E-03   -0.22643E-05  3472   0.550E-02    0.160E-01
DAV:  13    -0.276536367906E+03    0.68689E-04   -0.58377E-06  2376   0.197E-02    0.635E-02
DAV:  14    -0.276536331798E+03    0.36108E-04   -0.25615E-06  2128   0.165E-02    0.292E-02
DAV:  15    -0.276536330460E+03    0.13383E-05   -0.31950E-06  2116   0.164E-02
   1 F= -.27653633E+03 E0= -.27653633E+03  d E =-.153783E-68
```

This is critic2's table, with the atoms in order of atomic number. Volumes are in bohr³, each of 0.14818 Å³. The last column has the valence electrons in each basin, and the columns cp, ncp and mult, which label the sites, aren't used. Nor are Pop and Lap, the sums of the whole density and its Laplacian, which the cusps spoil.

```
* Integrated atomic properties
# Integrable properties 1 to 4
# Id   cp   ncp   Name  Z   mult     Volume            Pop             Lap          electrons
  1    1    1      Li   3   --   2.79464126E+01  2.09662075E+00  1.97927691E-01  2.09658825E+00
  2    2    2      Li   3   --   2.79381084E+01  2.09664440E+00  2.21858048E-02  2.09655006E+00
  3    3    3      Ga   31  --   9.80465767E+01  2.92612723E+01 -4.80354629E-01  1.20616998E+01
  4    4    4      Ga   31  --   9.97466173E+01  2.97630849E+01 -1.77560808E-01  1.20640900E+01
  5    5    5      Pd   46  --   1.32839287E+02  4.52120213E+01 -7.61304142E-01  1.81768832E+01
  6    6    6      Pd   46  --   1.32829627E+02  4.67731980E+01 -3.22684453E-01  1.81759795E+01
  7    7    7      I    53  --   2.94408712E+02  5.16487479E+01 -2.96420781E-01  7.35448700E+00
  8    8    8      I    53  --   3.18509789E+02  5.18096383E+01  1.41136895E+00  7.51562918E+00
  9    9    9      I    53  --   2.95074631E+02  5.16086020E+01  2.02928364E+00  7.33038197E+00
  10   10   10     I    53  --   2.93251570E+02  5.20053484E+01 -1.27597093E+00  7.45732921E+00
  11   11   11     I    53  --   2.95159779E+02  5.15917949E+01  2.80458003E+00  7.33000226E+00
  12   12   12     I    53  --   2.98349493E+02  5.17616729E+01 -2.66957398E+00  7.47857522E+00
  13   13   13     I    53  --   3.14359578E+02  5.19367933E+01  5.50628434E-01  7.50674192E+00
  14   14   14     I    53  --   2.94386538E+02  5.16765195E+01 -1.03210483E+00  7.35506229E+00
------------------------------------------------------------------------------------------------
  Sum                            2.92284672E+03  5.69241959E+02 -1.06010756E-11  1.24000000E+02
```

critic2 took 8.4 s, reading the grids included, with 16 threads (AMD EPYC).

The basins hold 124.000 of the cell's 124 valence electrons, and fill 433.12 of its 433.12 Å³. An atom's charge is the valence count that the calculation gives it, less the electrons N in its basin. Its radius is that of a sphere of the basin's volume.

| Site | Atoms | Fractional position | Valence | N | Charge (e) | Volume (Å³) | Radius (Å) |
| --- | --- | --- | --- | --- | --- | --- | --- |
| Li1 | 1 | 0.493 0.350 0.007 | 3 | 2.097 | +0.903 | 4.14 | 1.00 |
| Li2 | 1 | 0.492 0.857 0.007 | 3 | 2.097 | +0.903 | 4.14 | 1.00 |
| Ga1 | 1 | 0.912 0.620 0.974 | 13 | 12.062 | +0.938 | 14.53 | 1.51 |
| Ga2 | 1 | 0.989 0.055 0.104 | 13 | 12.064 | +0.936 | 14.78 | 1.52 |
| Pd1 | 1 | 0.096 0.894 0.930 | 18 | 18.177 | -0.177 | 19.68 | 1.67 |
| Pd2 | 1 | 0.096 0.390 0.930 | 18 | 18.176 | -0.176 | 19.68 | 1.67 |
| I1 | 1 | 0.802 0.990 0.733 | 7 | 7.354 | -0.354 | 43.63 | 2.18 |
| I2 | 1 | 0.659 0.489 0.238 | 7 | 7.516 | -0.516 | 47.20 | 2.24 |
| I3 | 1 | 0.175 0.716 0.287 | 7 | 7.330 | -0.330 | 43.73 | 2.19 |
| I4 | 1 | 0.321 0.726 0.761 | 7 | 7.457 | -0.457 | 43.46 | 2.18 |
| I5 | 1 | 0.175 0.212 0.288 | 7 | 7.330 | -0.330 | 43.74 | 2.19 |
| I6 | 1 | 0.325 0.227 0.760 | 7 | 7.479 | -0.479 | 44.21 | 2.19 |
| I7 | 1 | 0.663 0.983 0.248 | 7 | 7.507 | -0.507 | 46.58 | 2.23 |
| I8 | 1 | 0.802 0.491 0.733 | 7 | 7.355 | -0.355 | 43.62 | 2.18 |

For an error bar the charges were found again in r²SCAN with lighter settings: 500 eV, a 2×2×2 mesh, a grid of 108×120×120 points and no rVV10.

```
* Integrated atomic properties
# Integrable properties 1 to 4
# Id   cp   ncp   Name  Z   mult     Volume            Pop             Lap          electrons
  1    1    1      Li   3   --   2.81424667E+01  2.09721859E+00  5.15522166E-02  2.09663729E+00
  2    2    2      Li   3   --   2.81350684E+01  2.09793174E+00  4.67077387E-02  2.09661618E+00
  3    3    3      Ga   31  --   9.76333532E+01  2.86820088E+01 -1.76073518E-01  1.20491264E+01
  4    4    4      Ga   31  --   9.93839309E+01  2.90071913E+01 -3.40386397E+00  1.20529483E+01
  5    5    5      Pd   46  --   1.32845939E+02  4.45452033E+01 -7.72586408E-01  1.81741766E+01
  6    6    6      Pd   46  --   1.32841443E+02  4.44723278E+01 -4.77563436E-01  1.81741618E+01
  7    7    7      I    53  --   2.94437255E+02  5.15362964E+01  4.78244606E+00  7.35845461E+00
  8    8    8      I    53  --   3.18498252E+02  5.19228613E+01  4.31875028E+00  7.51659196E+00
  9    9    9      I    53  --   2.95157296E+02  5.20364818E+01  9.23285303E-01  7.33446548E+00
  10   10   10     I    53  --   2.93300376E+02  5.14677493E+01  1.56068131E-01  7.46208453E+00
  11   11   11     I    53  --   2.95244527E+02  5.20220086E+01  4.92259706E+00  7.33399689E+00
  12   12   12     I    53  --   2.98460063E+02  5.26298358E+01 -4.20476642E+00  7.48440633E+00
  13   13   13     I    53  --   3.14344817E+02  5.16121948E+01 -1.73984417E+00  7.50738438E+00
  14   14   14     I    53  --   2.94421933E+02  5.18766564E+01 -4.42670887E+00  7.35894744E+00
------------------------------------------------------------------------------------------------
  Sum                            2.92284672E+03  5.66005966E+02 -1.48547841E-11  1.23999998E+02
```

critic2 took 4.8 s, reading the grids included, with 16 threads (Intel(R) Xeon(R) Processor @ 2.80GHz).

Then they were found with those settings in the hybrid HSE06.

```
       N       E                     dE             d eps       ncg     rms          rms(c)
DAV:   1    -0.466636536676E+02   -0.46664E+02   -0.18139E+00  1590   0.122E+01    0.336E+00
DAV:   2    -0.467097092821E+02   -0.46056E-01   -0.40413E-01  1684   0.559E+00    0.299E+00
DAV:   3    -0.467069447201E+02    0.27646E-02   -0.43702E-02  1854   0.179E+00    0.288E+00
DAV:   4    -0.467078607814E+02   -0.91606E-03   -0.10766E-02  1502   0.697E-01    0.233E+00
DAV:   5    -0.467080749533E+02   -0.21417E-03   -0.10539E-03   808   0.462E-01    0.184E+00
DAV:   6    -0.467080885105E+02   -0.13557E-04   -0.79743E-04   746   0.320E-01    0.145E+00
DAV:   7    -0.467083044776E+02   -0.21597E-03   -0.13625E-03   902   0.168E-01    0.111E+00
DAV:   8    -0.467084209817E+02   -0.11650E-03   -0.19110E-04   614   0.137E-01    0.847E-01
DAV:   9    -0.467085075740E+02   -0.86592E-04   -0.37001E-04   674   0.122E-01    0.722E-01
DAV:  10    -0.467085719117E+02   -0.64338E-04   -0.12048E-04   612   0.109E-01    0.555E-01
DAV:  11    -0.467086148936E+02   -0.42982E-04   -0.11362E-04   604   0.102E-01    0.428E-01
DAV:  12    -0.467086456998E+02   -0.30806E-04   -0.95173E-05   590   0.901E-02    0.331E-01
DAV:  13    -0.467086671711E+02   -0.21471E-04   -0.81248E-05   590   0.908E-02    0.258E-01
DAV:  14    -0.467086836377E+02   -0.16467E-04   -0.70343E-05   590   0.725E-02
   1 F= -.46708684E+02 E0= -.46708684E+02  d E =-.878746E-21
```

```
* Integrated atomic properties
# Integrable properties 1 to 4
# Id   cp   ncp   Name  Z   mult     Volume            Pop             Lap          electrons
  1    1    1      Li   3   --   2.86513579E+01  2.10567889E+00  1.30658851E-03  2.10490720E+00
  2    2    2      Li   3   --   2.86452204E+01  2.10639912E+00  4.24488690E-04  2.10489411E+00
  3    3    3      Ga   31  --   9.56991456E+01  2.86080148E+01 -1.93162301E-01  1.19756937E+01
  4    4    4      Ga   31  --   9.74039279E+01  2.89325641E+01 -3.21838821E+00  1.19788485E+01
  5    5    5      Pd   46  --   1.34712945E+02  4.46106758E+01 -8.84334826E-01  1.82394544E+01
  6    6    6      Pd   46  --   1.34707128E+02  4.45379794E+01 -3.55562828E-01  1.82388034E+01
  7    7    7      I    53  --   2.94324528E+02  5.15377252E+01  4.65530360E+00  7.35978695E+00
  8    8    8      I    53  --   3.18516264E+02  5.19265170E+01  4.30820579E+00  7.52074209E+00
  9    9    9      I    53  --   2.95163225E+02  5.20381423E+01  9.15794558E-01  7.33609630E+00
  10   10   10     I    53  --   2.92923070E+02  5.14613974E+01  1.13305772E-01  7.45547886E+00
  11   11   11     I    53  --   2.95249645E+02  5.20236838E+01  4.90424680E+00  7.33570696E+00
  12   12   12     I    53  --   2.98261222E+02  5.26242255E+01 -4.26794463E+00  7.47865858E+00
  13   13   13     I    53  --   3.14281958E+02  5.16149283E+01 -1.54196447E+00  7.51056692E+00
  14   14   14     I    53  --   2.94307082E+02  5.18780462E+01 -4.43723033E+00  7.36036016E+00
------------------------------------------------------------------------------------------------
  Sum                            2.92284672E+03  5.66005978E+02  1.31628042E-12  1.23999998E+02
```

The error bar is the root of the sum of the squares of the two changes in each element's mean. It covers the settings and the choice between these two functionals, and not the choice of how to divide space.

| Element | First run (e) | Lighter settings (e) | HSE06 (e) | ± |
| --- | --- | --- | --- | --- |
| Li | +0.903 | +0.903 | +0.895 | 0.008 |
| Ga | +0.937 | +0.949 | +1.023 | 0.075 |
| Pd | -0.176 | -0.174 | -0.239 | 0.065 |
| I | -0.416 | -0.420 | -0.420 | 0.004 |

Hirshfeld's rule divides space otherwise. It shares the density at each point among the atoms in proportion to their free, neutral densities, and usually gives smaller charges. Here it was applied to the smooth valence density of the first run.

```
* Integrated atomic properties
# Integrable properties 1 to 4
# Id   cp   ncp   Name  Z   mult     Volume            Pop             Lap          electrons
  1    1    1      Li   3   --   1.11948944E+02  2.97473894E+00  1.54338536E+00  2.93457018E+00
  2    2    2      Li   3   --   1.11922382E+02  2.97488659E+00  1.54475840E+00  2.93468024E+00
  3    3    3      Ga   31  --   1.47045667E+02  3.01048264E+01  1.25819239E+00  1.28778914E+01
  4    4    4      Ga   31  --   1.50657022E+02  3.06032002E+01  1.26021484E+00  1.28764306E+01
  5    5    5      Pd   46  --   1.21873780E+02  4.48350583E+01 -1.63258104E+00  1.77787161E+01
  6    6    6      Pd   46  --   1.21876333E+02  4.63968676E+01 -1.62430205E+00  1.77784980E+01
  7    7    7      I    53  --   2.69420996E+02  5.13654912E+01 -1.80533769E-01  7.09272248E+00
  8    8    8      I    53  --   2.78751697E+02  5.13411007E+01 -5.89006868E-01  7.07210384E+00
  9    9    9      I    53  --   2.70130523E+02  5.13443873E+01 -1.55998573E-01  7.08699304E+00
  10   10   10     I    53  --   2.61231479E+02  5.16813717E+01 -2.43737263E-01  7.15464909E+00
  11   11   11     I    53  --   2.70210253E+02  5.13282205E+01 -1.57128110E-01  7.08717570E+00
  12   12   12     I    53  --   2.64328435E+02  5.14242255E+01 -2.56401864E-01  7.16295898E+00
  13   13   13     I    53  --   2.74054590E+02  5.14748979E+01 -5.85476118E-01  7.06983294E+00
  14   14   14     I    53  --   2.69394619E+02  5.13926861E+01 -1.81385334E-01  7.09277727E+00
------------------------------------------------------------------------------------------------
  Sum                            2.92284672E+03  5.69241959E+02 -3.95538324E-11  1.24000000E+02
```

critic2 took 19.2 s, reading the grids included, with 16 threads (AMD EPYC).

| Element | Valence | Mean N | Hirshfeld charge (e) | Bader charge (e) |
| --- | --- | --- | --- | --- |
| Li | 3 | 2.935 | +0.065 | +0.903 |
| Ga | 13 | 12.877 | +0.123 | +0.937 |
| Pd | 18 | 17.779 | +0.221 | -0.176 |
| I | 7 | 7.102 | -0.102 | -0.416 |

The nominal charges are oxidation states that were assumed with the composition, and not calculated, so they need not be this structure's. Against them the mean Bader charges are Li +0.90 for +1 (90%), Ga +0.94 for +1 (94%), Pd -0.18 for +2 (the opposite sign) and I -0.42 for -1 (42%).

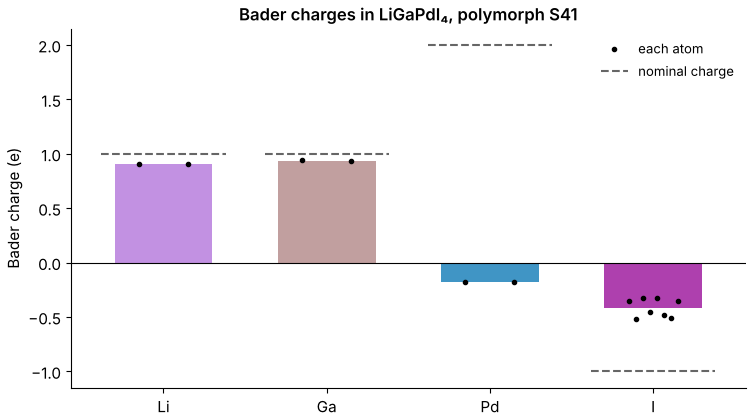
The Bader charge of each atom (dots) and each element's mean (bars), with the assumed nominal charges (dashed).

Neighbours are pairs with no third atom in the sphere that they span, and within 1.2 times either atom's nearest distance, with each distance scaled by the two covalent radii. A contact with under a fifth of the density of the densest one between the same elements is left out, as is one whose line dips twice. Along each pair's straight line the density of all electrons was interpolated, and its least value found. That lies close to the bond critical point of an unbent bond. It is low where closed shells touch, and higher where electrons are shared. Its place divides the distance into two radii.

| Pair | Distance (Å) | In the cell | Least density (e/Å³) | First radius (Å) | Second radius (Å) |
| --- | --- | --- | --- | --- | --- |
| Ga1–Pd1 | 2.465 | 1 | 0.445 | 1.11 | 1.36 |
| Ga1–Pd2 | 2.465 | 1 | 0.445 | 1.11 | 1.36 |
| Ga2–Pd1 | 2.477 | 1 | 0.436 | 1.11 | 1.36 |
| Ga2–Pd2 | 2.477 | 1 | 0.436 | 1.11 | 1.36 |
| Pd1–I3 | 2.671 | 1 | 0.423 | 1.28 | 1.39 |
| Pd2–I5 | 2.671 | 1 | 0.424 | 1.28 | 1.39 |
| Pd1–I1 | 2.676 | 1 | 0.419 | 1.26 | 1.42 |
| Pd2–I8 | 2.676 | 1 | 0.419 | 1.26 | 1.42 |
| Pd1–I6 | 2.864 | 1 | 0.292 | 1.32 | 1.55 |
| Pd2–I6 | 2.864 | 1 | 0.292 | 1.32 | 1.55 |
| Pd1–I4 | 2.865 | 1 | 0.292 | 1.32 | 1.55 |
| Pd2–I4 | 2.865 | 1 | 0.292 | 1.32 | 1.55 |
| Ga2–I7 | 2.588 | 1 | 0.441 | 1.11 | 1.48 |
| Ga1–I2 | 2.597 | 1 | 0.432 | 1.12 | 1.48 |
| Ga2–I3 | 2.811 | 1 | 0.301 | 1.21 | 1.60 |
| Ga2–I5 | 2.811 | 1 | 0.301 | 1.21 | 1.60 |
| Ga1–I1 | 2.815 | 1 | 0.298 | 1.21 | 1.60 |
| Ga1–I8 | 2.815 | 1 | 0.298 | 1.21 | 1.60 |
| Li1–I8 | 2.943 | 1 | 0.065 | 0.88 | 2.06 |
| Li2–I1 | 2.949 | 1 | 0.064 | 0.88 | 2.06 |
| Li1–I2 | 2.953 | 1 | 0.062 | 0.89 | 2.07 |
| Li2–I2 | 2.957 | 1 | 0.062 | 0.89 | 2.07 |
| Li1–I7 | 2.967 | 1 | 0.060 | 0.89 | 2.08 |
| Li2–I7 | 2.971 | 1 | 0.059 | 0.89 | 2.08 |
| Li2–I6 | 2.993 | 1 | 0.059 | 0.90 | 2.10 |
| Li1–I6 | 2.998 | 1 | 0.058 | 0.90 | 2.10 |
| Li2–I3 | 3.014 | 1 | 0.057 | 0.90 | 2.11 |
| Li1–I5 | 3.021 | 1 | 0.056 | 0.91 | 2.11 |
| Li2–I4 | 3.042 | 1 | 0.054 | 0.91 | 2.13 |
| Li1–I4 | 3.045 | 1 | 0.053 | 0.91 | 2.13 |
| Li2–Pd1 | 3.041 | 1 | 0.050 | 0.97 | 2.07 |
| Li1–Pd2 | 3.050 | 1 | 0.049 | 0.98 | 2.07 |

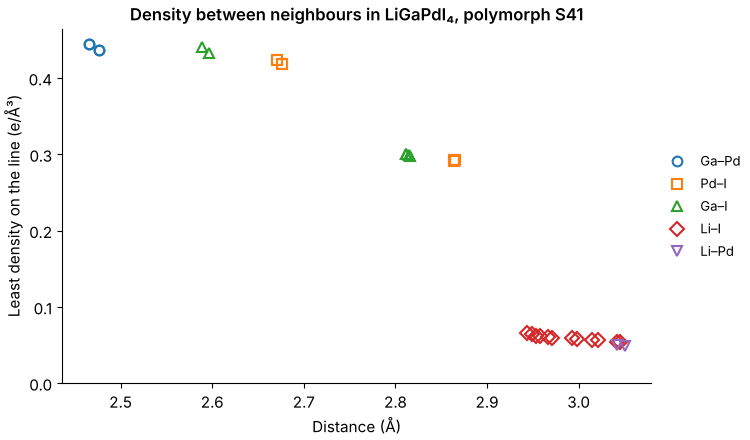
The least electron density on the straight line between each pair of neighbours, against their distance.

This is the density in e/Å³ along the densest contact of each pair of elements, against the share of the way from the first atom to the second.

| Share | Ga–Pd, 2.47 Å | Pd–I, 2.67 Å | Ga–I, 2.59 Å | Li–I, 2.94 Å | Li–Pd, 3.04 Å |
| --- | --- | --- | --- | --- | --- |
| 0.15 | 25 | 15.2 | 21.1 | 0.956 | 0.834 |
| 0.20 | 7.82 | 8.67 | 6.21 | 0.257 | 0.216 |
| 0.25 | 2.61 | 4.01 | 2.04 | 0.0925 | 0.0761 |
| 0.30 | 1.1 | 1.79 | 0.888 | 0.0652 | 0.0508 |
| 0.35 | 0.635 | 0.893 | 0.55 | 0.0751 | 0.0525 |
| 0.40 | 0.483 | 0.545 | 0.451 | 0.102 | 0.0635 |
| 0.45 | 0.445 | 0.434 | 0.446 | 0.145 | 0.0819 |
| 0.50 | 0.474 | 0.431 | 0.491 | 0.213 | 0.112 |
| 0.55 | 0.577 | 0.495 | 0.58 | 0.314 | 0.165 |
| 0.60 | 0.823 | 0.624 | 0.727 | 0.464 | 0.266 |
| 0.65 | 1.37 | 0.853 | 0.98 | 0.688 | 0.484 |
| 0.70 | 2.6 | 1.36 | 1.57 | 1.06 | 1.02 |
| 0.75 | 5.28 | 2.98 | 3.5 | 1.98 | 2.39 |
| 0.80 | 10.1 | 8.95 | 10.3 | 5.61 | 5.87 |
| 0.85 | 16.6 | 25.9 | 28 | 19.3 | 12.4 |

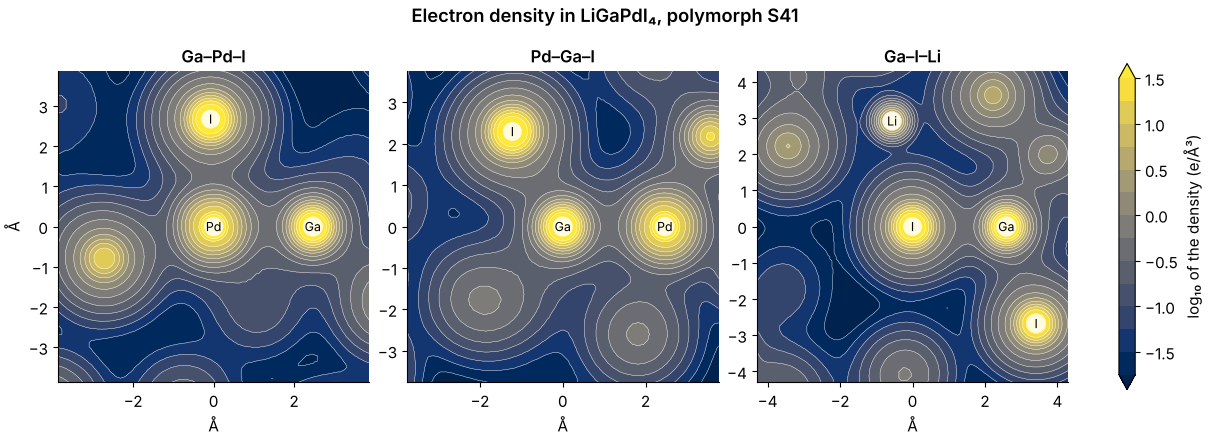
The density of all electrons in planes through Ga–Pd–I, Pd–Ga–I and Ga–I–Li, with contours a quarter of a decade apart. Atoms within 0.35 Å of a plane are labelled.

The electron localisation function, ELF, is near 1 where electrons pair, 0.5 in a uniform gas, and near 0 between closed shells. It was found from the smooth valence orbitals on a grid of 48×50×50 points, so it is only qualitative near a nucleus, and means nothing inside the cores. These are its values along the same lines.

| Share | Ga–Pd | Pd–I | Ga–I | Li–I | Li–Pd |
| --- | --- | --- | --- | --- | --- |
| 0.25 | 0.16 | 0.57 | 0.17 | 0.01 | 0.01 |
| 0.30 | 0.21 | 0.41 | 0.20 | 0.02 | 0.01 |
| 0.35 | 0.22 | 0.26 | 0.21 | 0.15 | 0.05 |
| 0.40 | 0.29 | 0.19 | 0.38 | 0.56 | 0.12 |
| 0.45 | 0.40 | 0.25 | 0.61 | 0.79 | 0.18 |
| 0.50 | 0.42 | 0.42 | 0.76 | 0.86 | 0.21 |
| 0.55 | 0.37 | 0.62 | 0.81 | 0.89 | 0.22 |
| 0.60 | 0.35 | 0.74 | 0.83 | 0.91 | 0.25 |
| 0.65 | 0.40 | 0.78 | 0.82 | 0.91 | 0.30 |
| 0.70 | 0.49 | 0.77 | 0.79 | 0.91 | 0.41 |
| 0.75 | 0.58 | 0.73 | 0.74 | 0.88 | 0.55 |

| Pair | Mean ELF where the density is least |
| --- | --- |
| Ga–Pd | 0.40 |
| Pd–I | 0.27 |
| Ga–I | 0.46 |
| Li–I | 0.02 |
| Li–Pd | 0.02 |

Its maxima above 0.6 that lie over 0.45 Å from every nucleus mark bonding pairs, lone pairs, or the closed outer shell of an anion or a cation. One this close to a heavy atom can lie inside its core. In a void with almost no density the function is unreliable. Those over 0.5 Å beyond the nearest atom's covalent radius aren't listed. This is the highest beside each site.

| Nearest site | ELF | Fractional position | Distance (Å) | Next nearest | Its distance (Å) |
| --- | --- | --- | --- | --- | --- |
| I5 | 0.92 | 0.083 0.260 0.340 | 0.97 | Pd2 | 3.00 |
| I8 | 0.92 | 0.833 0.600 0.620 | 0.93 | Pd2 | 3.08 |
| I1 | 0.92 | 0.833 0.980 0.620 | 0.99 | Ga1 | 3.03 |
| I3 | 0.92 | 0.083 0.620 0.340 | 0.95 | Pd1 | 3.00 |
| I7 | 0.92 | 0.667 0.940 0.380 | 0.97 | Ga2 | 3.03 |
| I4 | 0.92 | 0.271 0.780 0.640 | 0.97 | Pd2 | 3.11 |
| I2 | 0.92 | 0.708 0.380 0.340 | 0.96 | Ga1 | 3.00 |
| I6 | 0.91 | 0.271 0.280 0.640 | 0.97 | Pd1 | 3.09 |
| Pd1 | 0.69 | 0.125 0.820 0.960 | 0.57 | Ga1 | 2.22 |
| Pd2 | 0.69 | 0.125 0.420 0.960 | 0.48 | Ga1 | 2.31 |

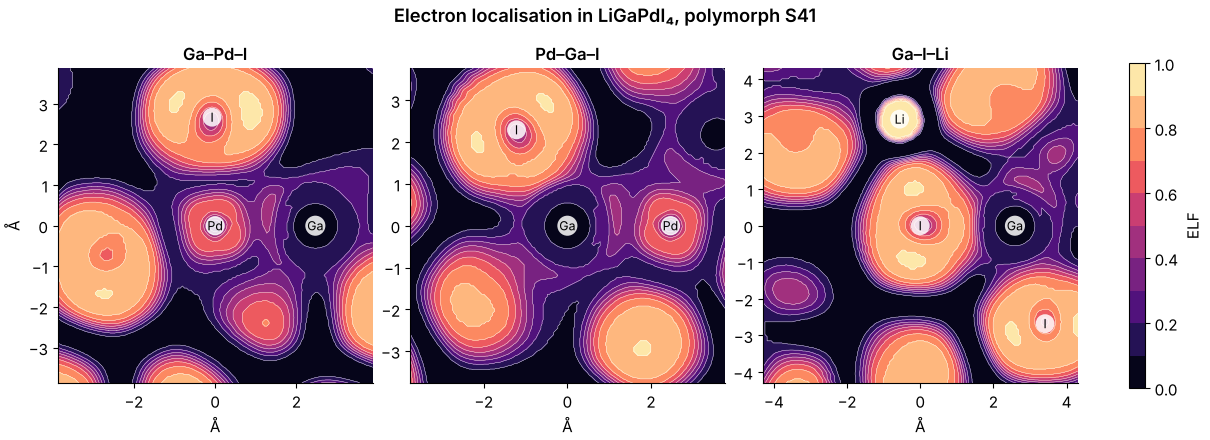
The electron localisation function of the valence electrons in planes through Ga–Pd–I, Pd–Ga–I and Ga–I–Li. Atoms within 0.35 Å of a plane are labelled, and values inside their cores mean nothing. Any specks or ragged edges where the density is low are numerical noise.

VASP averages an electron's electrostatic energy in the smooth density over a small sphere round each nucleus. Between atoms of one element, a lower energy tends to bind the core electrons more tightly. It isn't a core level, which also feels exchange and correlation, and the true shape of the atom's own shells inside its sphere. So calculated core levels can split by more or less. These are VASP's values in eV, with the atoms in order of atomic number.

```
 average (electrostatic) potential at core
       1 -42.7825       2 -42.7825       3-118.0245       4-118.0046       5 -99.1059
       6 -99.1043       7 -97.2300       8 -97.2381       9 -97.2707      10 -96.9971
      11 -97.2680      12 -97.0315      13 -97.2069      14 -97.2320
```

| Site | Energy at the core (eV) | Below the element's mean (eV) | Madelung potential of the Bader charges (V) | Of the nominal charges (V) |
| --- | --- | --- | --- | --- |
| Li1 | -42.782 | 0.00 | -5.59 | -6.88 |
| Li2 | -42.782 | 0.00 | -5.60 | -6.86 |
| Ga1 | -118.025 | +0.01 | -5.83 | -1.14 |
| Ga2 | -118.005 | -0.01 | -5.97 | -1.42 |
| Pd1 | -99.106 | 0.00 | +2.91 | -8.46 |
| Pd2 | -99.104 | 0.00 | +2.90 | -8.47 |
| I1 | -97.230 | +0.05 | +2.91 | +8.19 |
| I2 | -97.238 | +0.05 | +4.91 | +6.30 |
| I3 | -97.271 | +0.09 | +2.63 | +8.49 |
| I4 | -96.997 | -0.19 | +3.18 | +9.63 |
| I5 | -97.268 | +0.08 | +2.63 | +8.48 |
| I6 | -97.031 | -0.15 | +3.15 | +9.52 |
| I7 | -97.207 | +0.02 | +4.96 | +6.35 |
| I8 | -97.232 | +0.05 | +2.92 | +8.20 |

The Madelung potentials are Ewald sums over point charges at the other nuclei. A higher one binds electrons more tightly, but it leaves out the atom's own charge and the shapes of its neighbours, so it need not follow small shifts. Their energy, E = ½ Σ qV, is -1.21 eV per atom with the Bader charges and -4.12 with the nominal ones.

## Thermal expansion and heat capacity of polymorph S41

The phonons here are calculated in the learned interatomic potential that was used for the structure search.

A harmonic crystal doesn't expand. A real one does because its frequencies change with strain, so that straining it can lower the phonons' free energy at the cost of some elastic energy. Two routes are taken. The first expands to first order about the static structure, which gives every direction. The second finds the least of the free energy over several volumes, which also gives the bulk modulus against temperature, but it keeps the static shape of the cell at each volume. Neither includes the change of frequency that the phonons' own amplitudes bring.

### Polymorph S41

The structure (Cm, 14 atoms) was taken from DFT and relaxed again in the learned potential, since phonons need a structure at rest in the forces that are used. Its volume went from 30.937 to 30.020 Å³ per atom, a change of −3.0%, and the furthest that an atom moved within the cell was 0.025 Å. The conventional cell is then a = 14.156, b = 8.019 and c = 7.419 Å, with α = 90.0°, β = 93.5° and γ = 90.0°.

The force constants come from moving each of the 14 atoms of the primitive cell by ±0.02 Å along three axes, in a supercell of 1372 atoms whose shortest repeat is 36.8 Å. On a mesh of 10×10×10 wave vectors, which avoids Γ, the frequencies reach 8.62 THz and average 3.50 THz. The lowest is 0.11 THz, so none is imaginary.

The mesh's modes are spread as follows, per atom of the crystal. Each mode is divided among the elements by their shares of its kinetic energy.

| Frequency (THz) | All | Li | Ga | Pd | I |
| --- | --- | --- | --- | --- | --- |
| 0.00 to 0.29 | 0.0027 | 0.0000 | 0.0003 | 0.0004 | 0.0020 |
| 0.29 to 0.57 | 0.0224 | 0.0002 | 0.0024 | 0.0036 | 0.0162 |
| 0.57 to 0.86 | 0.0623 | 0.0005 | 0.0073 | 0.0104 | 0.0441 |
| 0.86 to 1.15 | 0.1229 | 0.0011 | 0.0126 | 0.0174 | 0.0918 |
| 1.15 to 1.44 | 0.2474 | 0.0020 | 0.0147 | 0.0265 | 0.2042 |
| 1.44 to 1.72 | 0.2669 | 0.0018 | 0.0177 | 0.0256 | 0.2217 |
| 1.72 to 2.01 | 0.2801 | 0.0023 | 0.0183 | 0.0231 | 0.2364 |
| 2.01 to 2.30 | 0.2476 | 0.0016 | 0.0287 | 0.0174 | 0.1998 |
| 2.30 to 2.59 | 0.1364 | 0.0007 | 0.0102 | 0.0115 | 0.1140 |
| 2.59 to 2.87 | 0.1480 | 0.0009 | 0.0146 | 0.0055 | 0.1270 |
| 2.87 to 3.16 | 0.1570 | 0.0016 | 0.0320 | 0.0106 | 0.1128 |
| 3.16 to 3.45 | 0.0640 | 0.0014 | 0.0209 | 0.0107 | 0.0310 |
| 3.45 to 3.74 | 0.0994 | 0.0022 | 0.0168 | 0.0340 | 0.0464 |
| 3.74 to 4.02 | 0.0156 | 0.0002 | 0.0019 | 0.0008 | 0.0127 |
| 4.02 to 4.31 | 0.1273 | 0.0010 | 0.0160 | 0.0073 | 0.1030 |
| 4.31 to 4.60 | 0.0770 | 0.0028 | 0.0059 | 0.0380 | 0.0302 |
| 4.60 to 4.89 | 0.0774 | 0.0140 | 0.0071 | 0.0322 | 0.0242 |
| 4.89 to 5.17 | 0.0259 | 0.0204 | 0.0007 | 0.0027 | 0.0020 |
| 5.17 to 5.46 | 0.1224 | 0.0229 | 0.0107 | 0.0556 | 0.0332 |
| 5.46 to 5.75 | 0.0666 | 0.0238 | 0.0052 | 0.0225 | 0.0151 |
| 5.75 to 6.03 | 0.0853 | 0.0653 | 0.0059 | 0.0088 | 0.0053 |
| 6.03 to 6.32 | 0.0964 | 0.0686 | 0.0116 | 0.0093 | 0.0069 |
| 6.32 to 6.61 | 0.0783 | 0.0371 | 0.0225 | 0.0127 | 0.0060 |
| 6.61 to 6.90 | 0.0830 | 0.0264 | 0.0319 | 0.0183 | 0.0064 |
| 6.90 to 7.18 | 0.0656 | 0.0241 | 0.0276 | 0.0077 | 0.0062 |
| 7.18 to 7.47 | 0.1264 | 0.0446 | 0.0589 | 0.0118 | 0.0111 |
| 7.47 to 7.76 | 0.0481 | 0.0252 | 0.0171 | 0.0031 | 0.0027 |
| 7.76 to 8.05 | 0.0290 | 0.0206 | 0.0064 | 0.0008 | 0.0012 |
| 8.05 to 8.33 | 0.0141 | 0.0110 | 0.0024 | 0.0002 | 0.0005 |
| 8.33 to 8.62 | 0.0044 | 0.0042 | 0.0002 | 0.0000 | 0.0001 |

#### Heat capacity and entropy

With x = hν/kT, a mode adds k·x²eˣ/(eˣ − 1)² to the heat capacity, k[x/(eˣ − 1) − ln(1 − e⁻ˣ)] to the entropy, and hν/2 + kT ln(1 − e⁻ˣ) to the free energy. These are averaged over the mesh, and given per atom. The mean square frequency is 16.69 THz², which corresponds to a Debye temperature of (h/k)·√(5⟨ν²⟩/3) = 253 K.

| T (K) | Free energy (meV) | Energy (meV) | Entropy (k) | Cv (k) | Cv (J/(g K)) |
| --- | --- | --- | --- | --- | --- |
| 0 | 21.70 | 21.70 | 0.0000 | 0.0000 | 0.0000 |
| 30 | 21.30 | 22.58 | 0.4936 | 0.9065 | 0.0764 |
| 40 | 20.74 | 23.51 | 0.8020 | 1.2412 | 0.1046 |
| 50 | 19.92 | 24.70 | 1.1092 | 1.5136 | 0.1275 |
| 75 | 16.74 | 28.53 | 1.8241 | 2.0083 | 0.1692 |
| 100 | 12.12 | 33.22 | 2.4478 | 2.3180 | 0.1953 |
| 125 | 6.26 | 38.44 | 2.9876 | 2.5128 | 0.2117 |
| 150 | −0.70 | 44.00 | 3.4577 | 2.6388 | 0.2224 |
| 200 | −17.35 | 55.71 | 4.2389 | 2.7821 | 0.2344 |
| 250 | −37.01 | 67.87 | 4.8685 | 2.8557 | 0.2406 |
| 300 | −59.15 | 80.28 | 5.3932 | 2.8979 | 0.2442 |
| 350 | −83.38 | 92.82 | 5.8420 | 2.9241 | 0.2464 |
| 400 | −109.41 | 105.46 | 6.2337 | 2.9414 | 0.2479 |
| 450 | −137.03 | 118.16 | 6.5809 | 2.9535 | 0.2489 |
| 500 | −166.07 | 130.91 | 6.8925 | 2.9622 | 0.2496 |
| 600 | −227.86 | 156.49 | 7.4337 | 2.9736 | 0.2506 |
| 700 | −293.95 | 182.14 | 7.8926 | 2.9806 | 0.2512 |
| 800 | −363.72 | 207.85 | 8.2909 | 2.9851 | 0.2515 |
| 900 | −436.71 | 233.59 | 8.6427 | 2.9882 | 0.2518 |
| 1000 | −512.57 | 259.35 | 8.9577 | 2.9904 | 0.2520 |

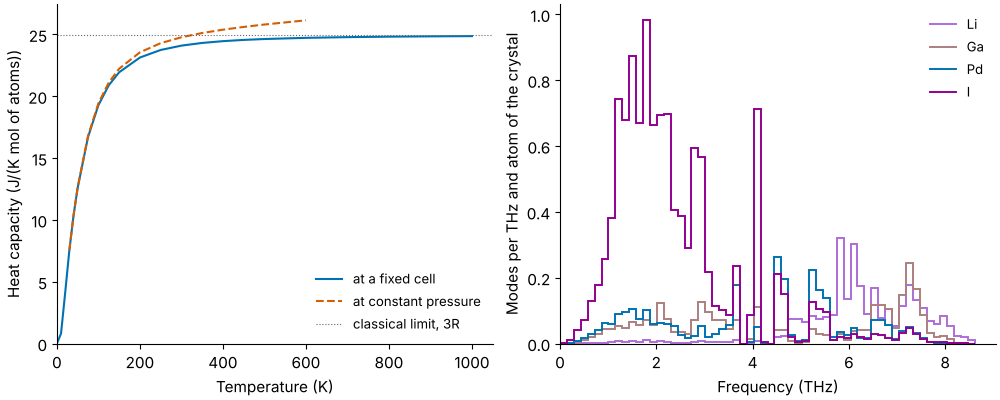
The lattice's heat capacity in S41 (left), and the density of the phonons from which it comes, divided among the elements by their shares of each mode's kinetic energy (right). The curve at constant pressure ends before the strain from warming passes 1.7% in the mean or 3% in one direction.

#### Stiffness

The cell was strained by ±0.6% in each of the six Voigt directions, with shears as engineering strains, and its atoms were relaxed each time. x, y and z are the Cartesian axes in which the conventional cell's unit vectors are a = (0.062, −0.001, 0.998), b = (0.000, 1.000, 0.001), c = (−1.000, 0.000, 0.000). Stresses are in GPa, and positive in tension.

| Strain | xx | yy | zz | yz | xz | xy | Energy (meV/atom) | Largest shift (Å) |
| --- | --- | --- | --- | --- | --- | --- | --- | --- |
| +xx | 0.246 | 0.095 | 0.042 | 0.000 | −0.009 | 0.000 | 0.139 | 0.011 |
| −xx | −0.258 | −0.101 | −0.046 | 0.000 | 0.011 | 0.000 | 0.144 | 0.011 |
| +yy | 0.096 | 0.321 | 0.034 | 0.000 | 0.001 | 0.000 | 0.182 | 0.011 |
| −yy | −0.099 | −0.341 | −0.036 | 0.000 | −0.002 | 0.000 | 0.190 | 0.011 |
| +zz | 0.042 | 0.033 | 0.144 | 0.000 | 0.008 | 0.000 | 0.082 | 0.012 |
| −zz | −0.047 | −0.037 | −0.159 | 0.000 | −0.010 | 0.000 | 0.088 | 0.011 |
| +yz | 0.000 | 0.000 | −0.002 | 0.029 | −0.001 | 0.003 | 0.016 | 0.010 |
| −yz | −0.001 | 0.000 | −0.002 | −0.029 | −0.001 | −0.003 | 0.016 | 0.010 |
| +xz | −0.011 | 0.001 | 0.007 | 0.000 | 0.038 | 0.000 | 0.021 | 0.008 |
| −xz | 0.010 | −0.002 | −0.011 | 0.000 | −0.037 | 0.000 | 0.021 | 0.008 |
| +xy | −0.002 | −0.001 | 0.000 | 0.003 | 0.000 | 0.076 | 0.042 | 0.009 |
| −xy | −0.002 | −0.001 | 0.000 | −0.003 | 0.000 | −0.076 | 0.042 | 0.009 |

Each column of the stiffness is the difference between two such stresses over 0.012. So C₁₁ = (0.246 − (−0.258))/0.012 = 41.9 GPa. Making the matrix symmetric and giving it the relaxed structure's symmetry changes no entry by more than 0.1 GPa.

| C (GPa) | xx | yy | zz | yz | xz | xy |
| --- | --- | --- | --- | --- | --- | --- |
| xx | 41.9 | 16.3 | 7.4 | 0.0 | −1.7 | 0.0 |
| yy | 16.3 | 55.1 | 5.9 | 0.0 | 0.2 | 0.0 |
| zz | 7.4 | 5.9 | 25.2 | 0.0 | 1.5 | 0.0 |
| yz | 0.0 | 0.0 | 0.0 | 4.8 | 0.0 | 0.5 |
| xz | −1.7 | 0.2 | 1.5 | 0.0 | 6.3 | 0.0 |
| xy | 0.0 | 0.0 | 0.0 | 0.5 | 0.0 | 12.6 |

Its least eigenvalue is 4.8 GPa, so it resists every strain. Its inverse is the compliance S, and one over the sum of S's upper left nine entries is the static bulk modulus under even pressure, 17.3 GPa.

#### Grüneisen parameters

The force constants were calculated again in each of the twelve strained cells. A mode with eigenvector e and angular frequency ω then has γᵢ = −⟨e|∂D/∂εᵢ|e⟩/(2ω²) = −∂ln ω/∂εᵢ, where D is the dynamical matrix, and its volume parameter is the mean of γ along x, y and z. The optical modes at Γ are these. Each tensor is given the relaxed structure's symmetry, since a supercell can have less. Modes within 0.005 THz share their mean. No separate long-range electric term is added to the phonons, so the splitting of longitudinal from transverse optical modes is missing at Γ and rough near it.

| Mode | THz | Mostly | γ xx | γ yy | γ zz | γ volume |
| --- | --- | --- | --- | --- | --- | --- |
| 4 | 1.16 | I 97% | 1.34 | 1.85 | 0.45 | 1.21 |
| 5 | 1.32 | I 76% | 1.12 | 2.81 | 0.76 | 1.56 |
| 6 | 1.43 | I 86% | 1.06 | 0.79 | 1.98 | 1.28 |
| 7 | 1.43 | I 86% | 1.06 | 0.79 | 1.98 | 1.28 |
| 8 | 1.47 | I 66% | 1.42 | 2.29 | 1.30 | 1.67 |
| 9 | 1.50 | I 92% | 1.53 | 1.24 | 3.03 | 1.93 |
| 10 | 1.62 | I 80% | 2.24 | 1.18 | 0.72 | 1.38 |
| 11 | 1.68 | I 97% | 2.36 | 0.03 | 0.87 | 1.08 |
| 12 | 1.76 | I 96% | 2.26 | 1.14 | 2.02 | 1.81 |
| 13 | 1.81 | I 89% | 0.24 | 0.46 | 1.10 | 0.60 |
| 14 | 1.88 | I 78% | 1.14 | 0.01 | 0.44 | 0.53 |
| 15 | 1.92 | I 73% | −0.16 | 0.01 | 0.95 | 0.27 |
| 16 | 2.06 | I 60% | 0.06 | 0.79 | 0.50 | 0.45 |
| 17 | 2.35 | I 95% | 1.28 | 1.46 | 1.41 | 1.38 |
| 18 | 2.47 | I 69% | 0.34 | 1.99 | 0.60 | 0.98 |
| 19 | 2.58 | I 90% | 0.76 | 1.50 | 0.35 | 0.87 |
| 20 | 2.72 | I 83% | 0.67 | 2.08 | 0.51 | 1.09 |
| 21 | 2.72 | I 79% | 0.67 | 2.08 | 0.51 | 1.09 |
| 22 | 2.84 | I 90% | 0.90 | 1.99 | 0.49 | 1.13 |
| 23 | 2.96 | I 56% | 2.24 | 0.83 | 0.35 | 1.14 |
| 24 | 3.12 | I 68% | 1.38 | 1.83 | 0.39 | 1.20 |
| 25 | 3.23 | I 48% | 1.17 | 1.82 | 0.38 | 1.12 |
| 26 | 3.70 | I 56% | 1.64 | 1.51 | 0.34 | 1.16 |
| 27 | 4.03 | I 84% | 0.42 | 0.10 | 0.61 | 0.38 |
| 28 | 4.20 | I 79% | 0.61 | 1.31 | 0.29 | 0.74 |
| 29 | 4.59 | Pd 51% | 1.35 | 1.33 | 0.29 | 0.99 |
| 30 | 4.64 | I 49% | 0.90 | 0.90 | 0.38 | 0.73 |
| 31 | 4.83 | Li 92% | 2.08 | 3.52 | 1.14 | 2.25 |
| 32 | 5.20 | Pd 56% | 0.42 | 0.43 | 0.45 | 0.43 |
| 33 | 5.55 | Pd 55% | 0.40 | 0.18 | 0.44 | 0.34 |
| 34 | 5.82 | Li 93% | 2.72 | 1.85 | 1.30 | 1.95 |
| 35 | 6.18 | Li 68% | 1.17 | 2.33 | 0.58 | 1.36 |
| 36 | 6.29 | Li 46% | 1.38 | 2.09 | 0.62 | 1.37 |
| 37 | 6.53 | Li 39% | 1.96 | 1.30 | 0.33 | 1.20 |
| 38 | 6.77 | Ga 65% | 0.96 | 0.85 | 0.25 | 0.69 |
| 39 | 6.91 | Li 61% | 2.73 | 0.19 | 0.67 | 1.20 |
| 40 | 7.09 | Ga 45% | 0.83 | 1.40 | 0.15 | 0.79 |
| 41 | 7.10 | Li 50% | 2.39 | 0.78 | 0.53 | 1.23 |
| 42 | 8.04 | Li 63% | 1.25 | 1.63 | −0.15 | 0.91 |

Over the whole mesh, with the branches numbered by frequency at each wave vector:

| Branch | Range (THz) | Mean γ | Its standard deviation | Heat capacity at 300 K (k) | Mostly |
| --- | --- | --- | --- | --- | --- |
| 1 | 0.11 to 1.06 | 2.34 | 0.52 | 0.999 | I 70% |
| 2 | 0.16 to 1.15 | 2.22 | 0.55 | 0.998 | I 73% |
| 3 | 0.26 to 1.20 | 2.20 | 0.70 | 0.998 | I 76% |
| 4 | 1.08 to 1.30 | 1.59 | 0.24 | 0.997 | I 84% |
| 5 | 1.18 to 1.40 | 1.63 | 0.24 | 0.997 | I 84% |
| 6 | 1.22 to 1.48 | 1.64 | 0.27 | 0.996 | I 82% |
| 7 | 1.35 to 1.56 | 1.57 | 0.32 | 0.996 | I 82% |
| 8 | 1.43 to 1.60 | 1.56 | 0.29 | 0.995 | I 84% |
| 9 | 1.47 to 1.68 | 1.45 | 0.26 | 0.995 | I 84% |
| 10 | 1.52 to 1.78 | 1.18 | 0.27 | 0.994 | I 83% |
| 11 | 1.58 to 1.85 | 1.09 | 0.24 | 0.994 | I 81% |
| 12 | 1.72 to 1.89 | 1.03 | 0.18 | 0.993 | I 85% |
| 13 | 1.78 to 1.98 | 0.89 | 0.21 | 0.993 | I 84% |
| 14 | 1.82 to 2.08 | 1.08 | 0.24 | 0.992 | I 87% |
| 15 | 1.93 to 2.13 | 0.90 | 0.25 | 0.991 | I 84% |
| 16 | 2.04 to 2.19 | 0.78 | 0.32 | 0.990 | I 73% |
| 17 | 2.15 to 2.35 | 0.97 | 0.18 | 0.990 | I 84% |
| 18 | 2.22 to 2.45 | 0.93 | 0.12 | 0.989 | I 79% |
| 19 | 2.31 to 2.61 | 0.82 | 0.18 | 0.987 | I 86% |
| 20 | 2.36 to 2.70 | 0.98 | 0.14 | 0.986 | I 86% |
| 21 | 2.68 to 2.81 | 0.98 | 0.07 | 0.984 | I 86% |
| 22 | 2.82 to 2.94 | 1.04 | 0.09 | 0.983 | I 81% |
| 23 | 2.91 to 3.01 | 1.10 | 0.08 | 0.981 | I 75% |
| 24 | 3.00 to 3.23 | 1.10 | 0.10 | 0.980 | I 62% |
| 25 | 3.20 to 3.59 | 1.00 | 0.12 | 0.976 | I 45% |
| 26 | 3.60 to 3.73 | 1.06 | 0.06 | 0.972 | I 48% |
| 27 | 4.00 to 4.07 | 0.47 | 0.05 | 0.966 | I 83% |
| 28 | 4.03 to 4.19 | 0.64 | 0.03 | 0.965 | I 79% |
| 29 | 4.48 to 4.74 | 0.82 | 0.08 | 0.956 | Pd 50% |
| 30 | 4.49 to 4.79 | 0.79 | 0.07 | 0.956 | Pd 47% |
| 31 | 4.84 to 5.32 | 1.48 | 0.65 | 0.946 | Li 56% |
| 32 | 5.19 to 5.49 | 0.60 | 0.19 | 0.942 | Pd 49% |
| 33 | 5.39 to 5.74 | 0.79 | 0.41 | 0.938 | Pd 39% |
| 34 | 5.66 to 5.90 | 1.74 | 0.14 | 0.932 | Li 77% |
| 35 | 6.00 to 6.18 | 1.46 | 0.25 | 0.925 | Li 70% |
| 36 | 6.06 to 6.49 | 1.46 | 0.10 | 0.920 | Li 67% |
| 37 | 6.43 to 6.72 | 1.22 | 0.13 | 0.913 | Li 44% |
| 38 | 6.70 to 6.92 | 0.95 | 0.20 | 0.908 | Ga 38% |
| 39 | 6.91 to 7.32 | 0.82 | 0.14 | 0.898 | Ga 46% |
| 40 | 7.06 to 7.45 | 0.87 | 0.10 | 0.894 | Ga 47% |
| 41 | 7.12 to 7.64 | 0.94 | 0.13 | 0.891 | Li 43% |
| 42 | 7.49 to 8.62 | 1.05 | 0.10 | 0.877 | Li 70% |

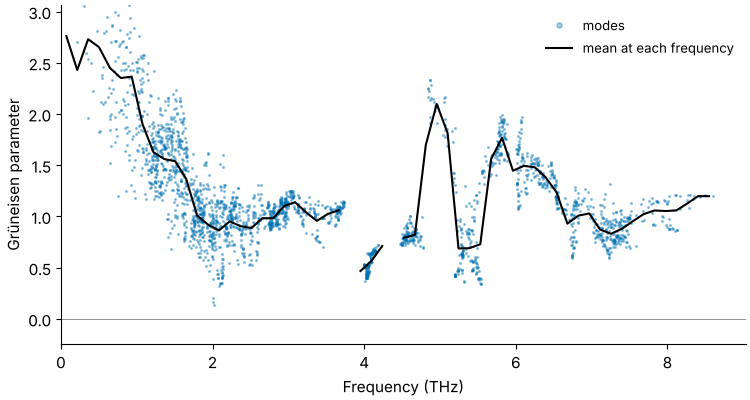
The volume Grüneisen parameters of 2,500 modes of S41 picked at random from the mesh, of which 17 lie outside the plot. A positive one softens as the crystal swells. Modes with a negative one hold 0.0% of the heat capacity at 300 K.

#### Expansion to first order

Warming at a fixed cell builds up a thermal pressure, positive in compression, whose slope with temperature is Σ c·γᵢ/V over the modes, where c is a mode's heat capacity. Letting the cell yield turns that into α = S·Σ c·γ/V. At 300 K, Cv = 2.8979 k per atom and V = 30.020 Å³ per atom, so Cv/V = 1.3328 MPa/K.

| Direction | γ, weighted by heat capacity | Thermal pressure's slope (MPa/K) | α (10⁻⁶/K) |
| --- | --- | --- | --- |
| xx | 1.247 | 1.662 | 25.47 |
| yy | 1.398 | 1.863 | 22.65 |
| zz | 0.885 | 1.180 | 33.27 |
| yz | 0.000 | 0.001 | −0.02 |
| xz | 0.067 | 0.090 | 12.43 |
| xy | 0.000 | 0.000 | −0.01 |

The first three add up to a volume coefficient of 81.4×10⁻⁶/K, and the shears are engineering strains. The tensor's principal values are 22.0, 22.6, 36.7×10⁻⁶/K. Zero-point motion alone swells the static cell by 0.60% in volume. The heat capacity at constant pressure adds T·V·α·C·α, which is 0.0815 k per atom at 300 K.

| T (K) | γ = αBV/Cv | α along a (10⁻⁶/K) | along b | along c | α volume | Volume over the static one (%) | Cp (J/(K mol of atoms)) |
| --- | --- | --- | --- | --- | --- | --- | --- |
| 30 | 1.409 | 19.50 | 7.84 | 6.59 | 33.87 | 0.642 | 7.548 |
| 40 | 1.300 | 23.28 | 10.65 | 8.90 | 42.76 | 0.681 | 10.343 |
| 50 | 1.233 | 25.76 | 12.84 | 11.02 | 49.50 | 0.727 | 12.624 |
| 75 | 1.148 | 29.33 | 16.58 | 15.55 | 61.15 | 0.866 | 16.790 |
| 100 | 1.111 | 31.15 | 18.77 | 18.80 | 68.26 | 1.029 | 19.428 |
| 125 | 1.091 | 32.18 | 20.10 | 20.97 | 72.70 | 1.206 | 21.114 |
| 150 | 1.080 | 32.80 | 20.95 | 22.41 | 75.55 | 1.391 | 22.228 |
| 200 | 1.068 | 33.48 | 21.89 | 24.09 | 78.79 | 1.778 | 23.553 |
| 250 | 1.063 | 33.82 | 22.37 | 24.97 | 80.44 | 2.176 | 24.294 |
| 300 | 1.059 | 34.00 | 22.65 | 25.47 | 81.39 | 2.581 | 24.772 |
| 350 | 1.057 | 34.12 | 22.82 | 25.79 | 81.98 | 2.990 | 25.115 |
| 400 | 1.056 | 34.20 | 22.93 | 26.00 | 82.37 | 3.401 | 25.383 |
| 450 | 1.055 | 34.25 | 23.01 | 26.14 | 82.64 | 3.813 | 25.607 |
| 500 | 1.055 | 34.29 | 23.06 | 26.25 | 82.83 | 4.227 | 25.802 |
| 600 | 1.054 | 34.34 | 23.14 | 26.39 | 83.09 | 5.057 | 26.141 |

Under 30 K the mesh is too coarse for the few modes that count. By 700 K the strain from warming has passed 1.7% in the mean or 3% in one direction, and a theory of first order gives no value.

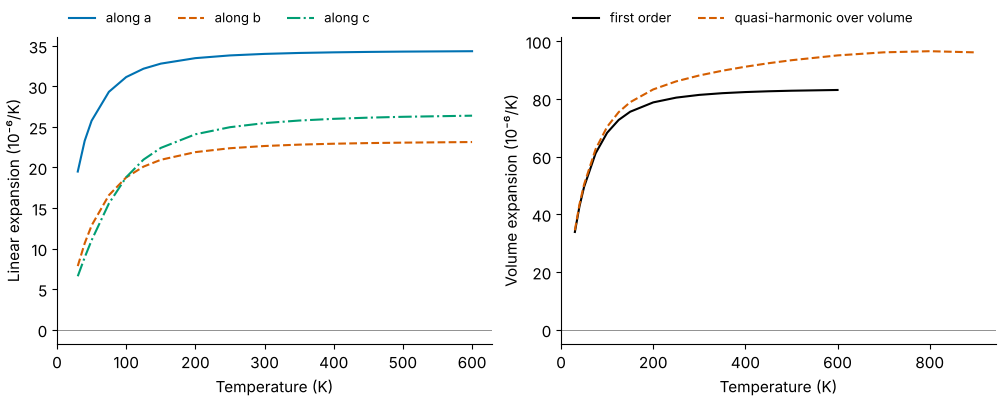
The coefficients of thermal expansion of S41, along the conventional cell's axes to first order (left) and of its volume (right). The first-order curves end before the strain from warming passes 1.7% in the mean or 3% in one direction. The quasi-harmonic curve ends where its least free energy leaves the volumes in the fit, or at 1,000 K.

#### The quasi-harmonic approximation over volume

At each of these volumes the cell's shape and the atoms were relaxed in the static potential, and the phonons were calculated again. Energies are in meV per atom, the static one being measured from the static minimum.

| Change (%) | Volume (Å³/atom) | Static energy | Static pressure (GPa) | Lowest mode (THz) | Mean (THz) | Phonons' free energy at 0 K | 300 K | 600 K | 900 K | In the fit |
| --- | --- | --- | --- | --- | --- | --- | --- | --- | --- | --- |
| −3.5 | 28.969 | 2.25 | 0.726 | 0.13 | 3.620 | 22.46 | −56.05 | −221.80 | −427.65 | yes |
| −2.0 | 29.420 | 0.70 | 0.385 | 0.12 | 3.565 | 22.12 | −57.41 | −224.47 | −431.63 | yes |
| −1.0 | 29.720 | 0.17 | 0.183 | 0.11 | 3.531 | 21.91 | −58.28 | −226.16 | −434.17 | yes |
| 0.0 | 30.020 | 0.00 | 0.000 | 0.11 | 3.498 | 21.70 | −59.15 | −227.86 | −436.71 | yes |
| 1.0 | 30.320 | 0.16 | −0.165 | 0.11 | 3.468 | 21.51 | −59.97 | −229.47 | −439.10 | yes |
| 2.0 | 30.620 | 0.61 | −0.312 | 0.10 | 3.438 | 21.33 | −60.75 | −231.00 | −441.39 | yes |
| 3.5 | 31.071 | 1.76 | −0.504 | 0.09 | 3.398 | 21.08 | −61.90 | −233.25 | −444.75 | yes |
| 5.0 | 31.521 | 3.41 | −0.662 | 0.09 | 3.359 | 20.84 | −63.06 | −235.52 | −448.15 | yes |
| 7.0 | 32.121 | 6.19 | −0.815 | 0.07 | 3.319 | 20.59 | −64.37 | −238.11 | −452.01 | yes |
| 9.5 | 32.872 | 10.32 | −0.934 | 0.06 | 3.282 | 20.36 | −65.75 | −240.82 | −456.07 | yes |

The static energy is fitted by a third-order Birch–Murnaghan curve, which gives the calculated pressures within 0.02 GPa, and the phonons' free energy by a parabola, which misses it at 300 K by at most 0.064 meV per atom. Their sum F is least at the equilibrium volume. There B = V·∂²F/∂V², α = (∂s/∂V)/B with s the entropy, and Cp = Cv + T·V·B·α².

| T (K) | Volume (Å³/atom) | B (GPa) | α volume (10⁻⁶/K) | The same to first order | Cp (J/(K mol of atoms)) |
| --- | --- | --- | --- | --- | --- |
| 0 | 30.1957 | 17.0 | 0.0 | 0.0 | 0.000 |
| 50 | 30.2347 | 16.8 | 50.4 | 49.5 | 12.692 |
| 75 | 30.2777 | 16.6 | 62.6 | 61.1 | 16.861 |
| 100 | 30.3284 | 16.4 | 70.3 | 68.3 | 19.493 |
| 125 | 30.3840 | 16.1 | 75.4 | 72.7 | 21.169 |
| 150 | 30.4426 | 15.9 | 78.9 | 75.5 | 22.272 |
| 200 | 30.5665 | 15.5 | 83.3 | 78.8 | 23.576 |
| 250 | 30.6962 | 15.0 | 86.1 | 80.4 | 24.299 |
| 300 | 30.8299 | 14.6 | 88.1 | 81.4 | 24.759 |
| 350 | 30.9675 | 14.2 | 89.8 | 82.0 | 25.086 |
| 400 | 31.1080 | 13.7 | 91.2 | 82.4 | 25.337 |
| 450 | 31.2514 | 13.3 | 92.4 | 82.6 | 25.542 |
| 500 | 31.3967 | 12.9 | 93.4 | 82.8 | 25.716 |
| 600 | 31.6943 | 12.2 | 95.1 | 83.1 | 26.003 |
| 700 | 31.9987 | 11.6 | 96.1 | none | 26.233 |
| 800 | 32.3090 | 11.0 | 96.5 | none | 26.417 |
| 900 | 32.6222 | 10.4 | 96.1 | none | 26.558 |

By 1000 K the least free energy has left the volumes in the fit, and no value is given.

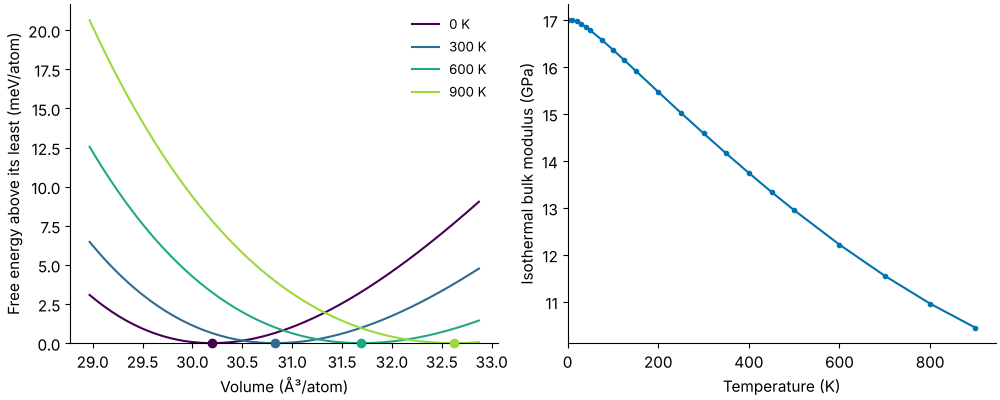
The fitted quasi-harmonic free energy of S41 against volume, each curve measured from its own lowest value, with a dot on each minimum that lies inside the range (left). The bulk modulus is the curvature at the minimum (right).

#### Error bars

The first-order calculation was repeated with a supercell of 644 atoms, a mesh of 8×8×8 and strains of ±1.0%. Its lowest mode is 0.12 THz. At 300 K the two runs give the following.

| Run | α along a (10⁻⁶/K) | along b | along c | α volume | γ = αBV/Cv | Static B (GPa) | Cp (J/(K mol of atoms)) | Entropy (J/(K mol of atoms)) |
| --- | --- | --- | --- | --- | --- | --- | --- | --- |
| Main | 34.00 | 22.65 | 25.47 | 81.39 | 1.06 | 17.35 | 24.77 | 44.84 |
| Repeated | 33.42 | 22.95 | 25.95 | 81.63 | 1.06 | 17.37 | 24.78 | 44.84 |

The fit over volume was repeated without an outer volume.

| Fit | B (GPa) | α volume (10⁻⁶/K) |
| --- | --- | --- |
| All volumes | 14.59 | 88.12 |
| Without the smallest | 14.74 | 87.53 |
| Without the largest | 14.40 | 90.20 |

| Value | Source | Arithmetic | Change |
| --- | --- | --- | --- |
| Volume expansion, first order (10⁻⁶/K) | supercell, mesh and strain | 81.63 − 81.39 | 0.24 |
| Volume expansion, first order (10⁻⁶/K) | the two theories | 88.12 − 81.39 | 6.73 |
| Volume expansion, quasi-harmonic over volume (10⁻⁶/K) | the two theories | 81.39 − 88.12 | −6.73 |
| Volume expansion, quasi-harmonic over volume (10⁻⁶/K) | the fit's range | 90.20 − 88.12 | 2.08 |
| Grüneisen parameter, αBV/Cv | supercell, mesh and strain | 1.06 − 1.06 | 0.00 |
| Grüneisen parameter, αBV/Cv | the two theories | 6.73 × 0.0130, which is BV/Cv in 10⁶ K | 0.09 |
| Cp (J/(K mol of atoms)) | supercell, mesh and strain | 24.78 − 24.77 | 0.01 |
| Cp (J/(K mol of atoms)) | the expansion's bar | 2 × 6.73/81.39 × 0.68, which is Cp − Cv | 0.11 |
| Vibrational entropy (J/(K mol of atoms)) | supercell, mesh and strain | 44.84 − 44.84 | 0.00 |
| Static bulk modulus (GPa) | supercell, mesh and strain | 17.37 − 17.35 | 0.02 |
| Bulk modulus, quasi-harmonic over volume (GPa) | the fit's range | 14.40 − 14.59 | −0.19 |

A value's bar is the root of the sum of the squares of its changes, and at least one in the last place that is printed.

### The polymorph's values

| At 300 K | Value | Error bar | The bar covers |
| --- | --- | --- | --- |
| Volume expansion, first order (10⁻⁶/K) | 81.4 | ±6.7 | supercell, mesh and strain; the two theories |
| Volume expansion, quasi-harmonic over volume (10⁻⁶/K) | 88.1 | ±7.0 | the two theories; the fit's range |
| Grüneisen parameter, αBV/Cv | 1.06 | ±0.09 | supercell, mesh and strain; the two theories |
| Cp (J/(K mol of atoms)) | 24.77 | ±0.11 | supercell, mesh and strain; the expansion's bar |
| Vibrational entropy (J/(K mol of atoms)) | 44.84 | ±0.01 | supercell, mesh and strain |
| Static bulk modulus (GPa) | 17.3 | ±0.1 | supercell, mesh and strain |
| Bulk modulus, quasi-harmonic over volume (GPa) | 14.6 | ±0.2 | the fit's range |
| Cp (J/(g K)) | 0.251 | ±0.001 | supercell, mesh and strain; the expansion's bar |
| Debye temperature of the hot limit, from the mean square frequency (K) | 253 | not calculated | nothing |

The linear expansion of S41 at 300 K, to first order and in 10⁻⁶/K, is:

| Run | Along a | Along b | Along c | Least principal value | Middle | Greatest |
| --- | --- | --- | --- | --- | --- | --- |
| Main | 34.0 | 22.6 | 25.5 | 22.0 | 22.6 | 36.7 |
| Repeated with other settings | 33.4 | 23.0 | 26.0 | 22.6 | 23.0 | 36.1 |

As a test, six supercells were drawn from the harmonic phonons' own distribution of displacements, with zero-point motion. This is the rms force that the harmonic constants miss in them, as a share of the whole, at the first of 100, 300 and 600 K where it passes 40%. The test's supercell is smaller than the phonons', and has harmonic constants of its own. A large share need not shift an element's mean frequency much.

| T (K) | All atoms of S41 | Li | Ga | Pd | I |
| --- | --- | --- | --- | --- | --- |
| 300 | 34% | 52% | 31% | 31% | 34% |
| 600 | 44% | 64% | 43% | 36% | 44% |

No bar covers anharmonicity beyond the quasi-harmonic level or the functional's error. In S41 44% of the rms force at 600 K isn't harmonic, so its values at that temperature and above are rough. For Li in S41 52% of the rms force isn't harmonic at 300 K, so that element's motion is rough from there. No separate long-range electric term is added to the phonons, so the splitting of longitudinal from transverse optical modes is missing at Γ and rough near it. Values above room temperature assume that the phase survives.

## Thermal conductivity of the lattice of polymorph S41

The phonons here are calculated in the learned interatomic potential that was used for the structure search.

Phonons carry heat in two ways. Each mode travels as a particle until it is scattered, which gives κ = Σ c·v·v·τ/V from its heat capacity c, group velocity v and lifetime τ. Where branches lie closer together than their widths, heat also passes between them like a wave. That second part, the coherence, comes from the terms of the Green–Kubo formula that join two different branches at one wave vector, each weighted by a Lorentzian of their difference in frequency with the sum of their widths. It is negligible in simple crystals, but its share grows with temperature, and it can dominate in large or soft cells. Both need the modes' widths, and so the cubic part of the energy.

### Polymorph S41

The structure (14 atoms in the primitive cell) is at rest in the potential, and its harmonic constants come from a supercell of 1372 atoms.

#### How anharmonic it is

Six supercells were drawn at each temperature from the harmonic phonons' own distribution of displacements, with zero-point motion and without modes under 0.3 THz. The measure is the rms of the force that the harmonic constants miss, over the rms of the whole force. The test's supercell is smaller than the phonons', and has harmonic constants of its own. Perturbation theory is taken here to be rough where that passes 0.4.

| T (K) | All atoms | Li | Ga | Pd | I |
| --- | --- | --- | --- | --- | --- |
| 100 | 0.216 | 0.344 | 0.187 | 0.180 | 0.232 |
| 300 | 0.340 | 0.519 | 0.309 | 0.314 | 0.338 |
| 600 | 0.441 | 0.642 | 0.426 | 0.357 | 0.436 |

#### Third-order force constants

Each atom of the primitive cell was moved by ±0.03 Å along each axis, together with each atom within 6.79 Å of it, in a supercell of 112 atoms. That took 20,664 supercells. From the force F on a third atom, Φ = −[F(+,+) − F(+,−) − F(−,+) + F(−,−)]/(4h²), where h is the step. The constants were kept for the 11,822 ordered sets of three atoms, the first in the primitive cell, that all lie within that range of one another. They should not depend on the order of the three, and averaging over the orders changed them by 0.87%. They should also sum to zero over any one atom, since moving the whole crystal costs nothing. The cut-off breaks that rule slightly, and restoring it changed them by 0.82%.

#### Widths

A mode decays into two others, or merges with one, at a rate given by the golden rule, and its width is that rate over 2π. The sum runs over a mesh of 512 wave vectors, of which 154 are distinct, with tetrahedra for the conservation of energy. Natural isotopes add a width that doesn't depend on temperature. Widths here are full widths in THz, and a lifetime is τ = 1/(2π × width). These are the optical modes at Γ. The rule fails for a mode that is wider than its frequency, and overstates the isotopes' width in a flat branch. No separate long-range electric term is added to the phonons, so the splitting of longitudinal from transverse optical modes is missing at Γ and rough near it.

| Mode | THz | Width at 100 K | 300 K | 600 K | From isotopes | Lifetime at 300 K (ps) |
| --- | --- | --- | --- | --- | --- | --- |
| 4 | 1.16 | 0.0128 | 0.0422 | 0.0853 | 0.0000 | 3.77 |
| 5 | 1.32 | 0.0326 | 0.1153 | 0.2349 | 0.0000 | 1.38 |
| 6 | 1.43 | 0.0188 | 0.0890 | 0.1871 | 0.0000 | 1.79 |
| 7 | 1.43 | 0.0195 | 0.0913 | 0.1916 | 0.0000 | 1.74 |
| 8 | 1.47 | 0.0302 | 0.1094 | 0.2233 | 0.0001 | 1.45 |
| 9 | 1.50 | 0.0207 | 0.0940 | 0.1968 | 0.0000 | 1.69 |
| 10 | 1.62 | 0.0087 | 0.0355 | 0.0736 | 0.0001 | 4.47 |
| 11 | 1.68 | 0.0228 | 0.0834 | 0.1708 | 0.0000 | 1.91 |
| 12 | 1.76 | 0.0104 | 0.0339 | 0.0684 | 0.0000 | 4.69 |
| 13 | 1.81 | 0.0095 | 0.0401 | 0.0835 | 0.0001 | 3.96 |
| 14 | 1.88 | 0.0078 | 0.0263 | 0.0533 | 0.0001 | 6.04 |
| 15 | 1.92 | 0.0123 | 0.0412 | 0.0835 | 0.0001 | 3.85 |
| 16 | 2.06 | 0.0226 | 0.0777 | 0.1578 | 0.0004 | 2.04 |
| 17 | 2.35 | 0.0183 | 0.0570 | 0.1146 | 0.0000 | 2.79 |
| 18 | 2.47 | 0.0192 | 0.0657 | 0.1333 | 0.0000 | 2.42 |
| 19 | 2.58 | 0.0214 | 0.0665 | 0.1336 | 0.0001 | 2.39 |
| 20 | 2.72 | 0.0220 | 0.0720 | 0.1455 | 0.0000 | 2.21 |
| 21 | 2.72 | 0.0256 | 0.0824 | 0.1661 | 0.0001 | 1.93 |
| 22 | 2.84 | 0.0272 | 0.0830 | 0.1663 | 0.0001 | 1.92 |
| 23 | 2.96 | 0.0361 | 0.1167 | 0.2355 | 0.0005 | 1.36 |
| 24 | 3.12 | 0.0855 | 0.2647 | 0.5317 | 0.0006 | 0.600 |
| 25 | 3.23 | 0.0834 | 0.2622 | 0.5278 | 0.0002 | 0.606 |
| 26 | 3.70 | 0.0371 | 0.1172 | 0.2360 | 0.0037 | 1.32 |
| 27 | 4.03 | 0.0404 | 0.1269 | 0.2553 | 0.0006 | 1.25 |
| 28 | 4.20 | 0.0917 | 0.2743 | 0.5489 | 0.0000 | 0.580 |
| 29 | 4.59 | 0.1153 | 0.3836 | 0.7763 | 0.0066 | 0.408 |
| 30 | 4.64 | 0.0531 | 0.1668 | 0.3354 | 0.0047 | 0.928 |
| 31 | 4.83 | 0.5609 | 1.9025 | 3.8548 | 0.0208 | 0.0828 |
| 32 | 5.20 | 0.0726 | 0.2204 | 0.4417 | 0.0217 | 0.657 |
| 33 | 5.55 | 0.0874 | 0.2519 | 0.5020 | 0.0009 | 0.629 |
| 34 | 5.82 | 0.5802 | 1.9445 | 3.9365 | 0.1724 | 0.0752 |
| 35 | 6.18 | 0.2994 | 0.9613 | 1.9385 | 0.0057 | 0.165 |
| 36 | 6.29 | 0.3680 | 1.0683 | 2.1309 | 0.0508 | 0.142 |
| 37 | 6.53 | 0.4328 | 1.1975 | 2.3752 | 0.1143 | 0.121 |
| 38 | 6.77 | 0.1400 | 0.3796 | 0.7513 | 0.0388 | 0.380 |
| 39 | 6.91 | 0.3349 | 0.9457 | 1.8798 | 0.0059 | 0.167 |
| 40 | 7.09 | 0.3647 | 0.9801 | 1.9370 | 0.0076 | 0.161 |
| 41 | 7.10 | 0.5301 | 1.4277 | 2.8221 | 0.0243 | 0.110 |
| 42 | 8.04 | 0.3517 | 0.8997 | 1.7674 | 0.0536 | 0.167 |

Over the whole mesh at 300 K, with the branches numbered by frequency and the means weighted by heat capacity:

| Branch | Mean THz | Heat capacity (kJ/(m³ K)) | Mean speed (km/s) | Mean width (THz) | Particle conductivity (mW/(m K)) |
| --- | --- | --- | --- | --- | --- |
| 1 | 0.73 | 32.7 | 1.004 | 0.0231 | 121.6 |
| 2 | 0.85 | 32.7 | 1.029 | 0.0253 | 145.1 |
| 3 | 1.04 | 32.7 | 0.939 | 0.0334 | 150.7 |
| 4 | 1.20 | 32.7 | 0.505 | 0.0492 | 14.8 |
| 5 | 1.28 | 32.7 | 0.444 | 0.0637 | 7.9 |
| 6 | 1.36 | 32.7 | 0.444 | 0.0509 | 15.2 |
| 7 | 1.45 | 32.7 | 0.359 | 0.0503 | 6.9 |
| 8 | 1.52 | 32.7 | 0.289 | 0.0612 | 3.2 |
| 9 | 1.58 | 32.7 | 0.328 | 0.0639 | 4.0 |
| 10 | 1.66 | 32.7 | 0.366 | 0.0625 | 4.7 |
| 11 | 1.73 | 32.6 | 0.409 | 0.0572 | 7.9 |
| 12 | 1.81 | 32.6 | 0.298 | 0.0508 | 4.5 |
| 13 | 1.87 | 32.6 | 0.269 | 0.0424 | 4.5 |
| 14 | 1.96 | 32.6 | 0.335 | 0.0546 | 4.9 |
| 15 | 2.04 | 32.6 | 0.271 | 0.0565 | 2.8 |
| 16 | 2.12 | 32.5 | 0.227 | 0.0643 | 1.8 |
| 17 | 2.22 | 32.5 | 0.297 | 0.0580 | 3.3 |
| 18 | 2.30 | 32.5 | 0.367 | 0.0626 | 5.3 |
| 19 | 2.48 | 32.4 | 0.452 | 0.0565 | 8.3 |
| 20 | 2.54 | 32.4 | 0.460 | 0.0648 | 6.8 |
| 21 | 2.76 | 32.3 | 0.224 | 0.1203 | 1.9 |
| 22 | 2.87 | 32.3 | 0.279 | 0.1509 | 1.6 |
| 23 | 2.96 | 32.2 | 0.205 | 0.1317 | 0.8 |
| 24 | 3.11 | 32.2 | 0.501 | 0.2090 | 3.0 |
| 25 | 3.41 | 32.0 | 0.701 | 0.2074 | 5.1 |
| 26 | 3.67 | 31.9 | 0.176 | 0.1835 | 0.3 |
| 27 | 4.04 | 31.7 | 0.107 | 0.1657 | 0.1 |
| 28 | 4.10 | 31.7 | 0.162 | 0.2375 | 0.2 |
| 29 | 4.58 | 31.4 | 0.332 | 0.2863 | 0.8 |
| 30 | 4.61 | 31.4 | 0.386 | 0.2566 | 1.1 |
| 31 | 5.11 | 31.1 | 0.732 | 1.1227 | 1.1 |
| 32 | 5.30 | 30.9 | 0.385 | 0.3655 | 0.9 |
| 33 | 5.50 | 30.8 | 0.473 | 0.5277 | 0.8 |
| 34 | 5.79 | 30.6 | 0.317 | 1.3844 | 0.2 |
| 35 | 6.06 | 30.4 | 0.254 | 1.3531 | 0.1 |
| 36 | 6.26 | 30.2 | 0.500 | 1.5407 | 0.3 |
| 37 | 6.55 | 30.0 | 0.314 | 1.2593 | 0.2 |
| 38 | 6.77 | 29.8 | 0.244 | 0.9388 | 0.2 |
| 39 | 7.13 | 29.5 | 0.447 | 0.8127 | 0.5 |
| 40 | 7.27 | 29.4 | 0.474 | 1.0680 | 0.4 |
| 41 | 7.41 | 29.3 | 0.679 | 1.3618 | 0.8 |
| 42 | 7.89 | 28.8 | 1.257 | 1.5705 | 1.9 |

The heat capacity comes to 1.33 MJ/(m³ K), and the last column to 0.547 W/(m K). The mean mode moves at 0.43 km/s and has a width of 0.37 THz, against a mean spacing between branches of 8.62/42 = 0.21 THz. Weighted by the particle conductivity, the median speed is 1.33 km/s, the median lifetime 8.6 ps and the median mean free path 13 nm.

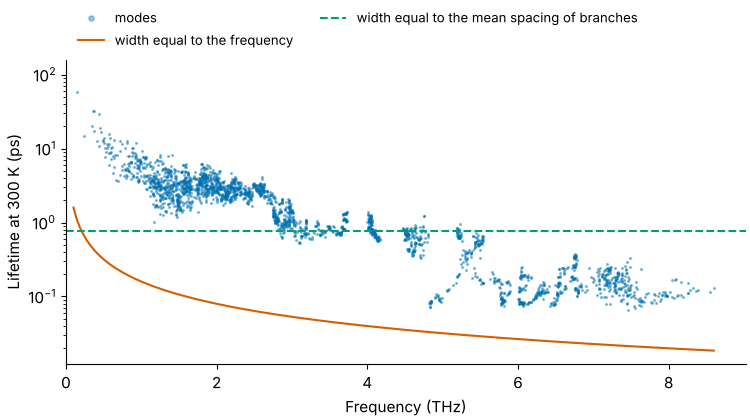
The lifetimes at 300 K of 2,500 modes of S41, picked at random from the mesh's distinct wave vectors. Modes below the dashed line overlap their neighbours, as do some above it where branches crowd. Below the solid line a mode would hardly oscillate, and none of those drawn lies there.

#### The conductivity

Conductivities are in W/(m K). x, y and z are the Cartesian axes in which the conventional cell's unit vectors are a = (0.062, −0.001, 0.998), b = (0.000, 1.000, 0.001), c = (−1.000, 0.000, 0.000).

| T (K) | xx | yy | zz | yz | xz | xy | Mean as particles | Mean between branches | Mean in total | Width ÷ frequency, capped at 100%, mean by heat capacity |
| --- | --- | --- | --- | --- | --- | --- | --- | --- | --- | --- |
| 50 | 4.529 | 8.248 | 2.342 | 0.005 | 0.117 | 0.000 | 5.013 | 0.026 | 5.040 | 0.5% |
| 100 | 1.677 | 3.294 | 0.951 | 0.002 | 0.054 | 0.000 | 1.905 | 0.069 | 1.974 | 1.9% |
| 150 | 1.050 | 2.119 | 0.611 | 0.001 | 0.034 | 0.000 | 1.163 | 0.096 | 1.260 | 3.3% |
| 200 | 0.792 | 1.612 | 0.462 | 0.001 | 0.024 | 0.000 | 0.842 | 0.113 | 0.955 | 4.7% |
| 300 | 0.563 | 1.146 | 0.328 | 0.001 | 0.014 | 0.000 | 0.547 | 0.132 | 0.679 | 7.3% |
| 400 | 0.459 | 0.923 | 0.268 | 0.001 | 0.008 | 0.000 | 0.406 | 0.144 | 0.550 | 9.9% |
| 500 | 0.399 | 0.791 | 0.235 | 0.000 | 0.005 | 0.000 | 0.323 | 0.151 | 0.475 | 12.5% |
| 600 | 0.361 | 0.703 | 0.215 | 0.000 | 0.002 | 0.000 | 0.269 | 0.157 | 0.426 | 15.0% |
| 750 | 0.325 | 0.614 | 0.197 | 0.000 | −0.001 | 0.000 | 0.215 | 0.164 | 0.379 | 18.8% |
| 900 | 0.303 | 0.553 | 0.187 | 0.000 | −0.003 | 0.000 | 0.179 | 0.169 | 0.348 | 22.6% |

At 300 K the principal values are 0.327, 0.564 and 1.15, and the terms between branches give 19% of the mean. From 300 to 600 K the mean goes as T to the power −0.67, where particles with a classical heat capacity would give −1. The value at 50 K hangs on few modes, and is the least sure.

With the heat capacity C, the mean conductivity gives the diffusivity κ/C, which sets how fast a change of temperature spreads, and the effusivity √(κC), which sets how much heat a surface takes up.

| T (K) | κ (W/(m K)) | C (MJ/(m³ K)) | Diffusivity (mm²/s) | Effusivity (W √s/(m² K)) |
| --- | --- | --- | --- | --- |
| 100 | 1.97 | 1.07 | 1.85 | 1450 |
| 300 | 0.679 | 1.33 | 0.510 | 950 |
| 600 | 0.426 | 1.37 | 0.312 | 760 |

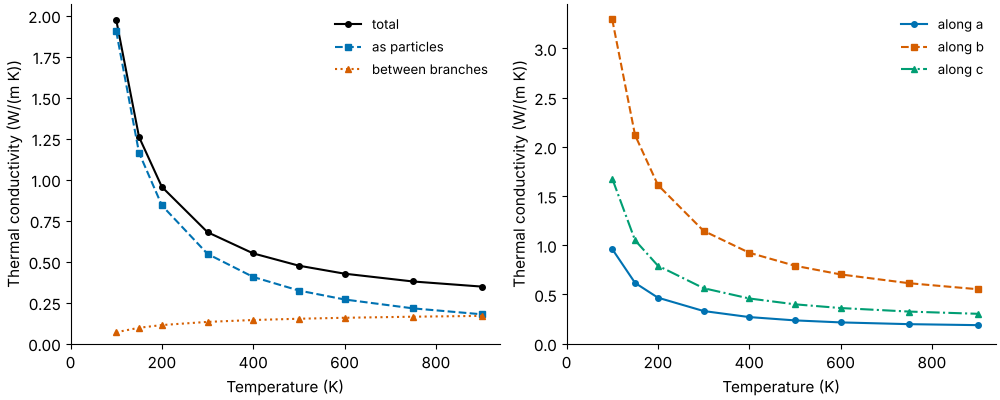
The lattice's thermal conductivity of S41, from the first run (on a mesh, with Lorentzian lines), as the mean over directions with its two parts (left), and in total along the conventional cell's axes (right).

#### Which phonons carry it

| Frequency (THz) | Particle conductivity at 300 K (mW/(m K)) |
| --- | --- |
| 0.00 to 0.43 | 70.2 |
| 0.43 to 0.86 | 235.0 |
| 0.86 to 1.29 | 134.0 |
| 1.29 to 1.72 | 37.3 |
| 1.72 to 2.15 | 23.7 |
| 2.15 to 2.58 | 22.5 |
| 2.58 to 3.01 | 5.9 |
| 3.01 to 3.44 | 6.7 |
| 3.44 to 3.87 | 1.8 |
| 3.87 to 4.30 | 0.4 |
| 4.30 to 4.73 | 1.8 |
| 4.73 to 5.16 | 0.8 |
| 5.16 to 5.59 | 2.0 |
| 5.59 to 6.02 | 0.4 |
| 6.02 to 6.45 | 0.4 |
| 6.45 to 6.88 | 0.4 |
| 6.88 to 7.31 | 1.0 |
| 7.31 to 7.74 | 1.1 |
| 7.74 to 8.17 | 1.1 |
| 8.17 to 8.60 | 0.5 |

| Mean free path up to (nm) | Share of the particle conductivity |
| --- | --- |
| 0.12 | 0.5% |
| 0.24 | 1.5% |
| 0.48 | 2.5% |
| 0.96 | 6.0% |
| 1.9 | 14.7% |
| 3.9 | 22.5% |
| 7.7 | 33.9% |
| 15 | 57.2% |
| 31 | 79.3% |
| 62 | 90.8% |

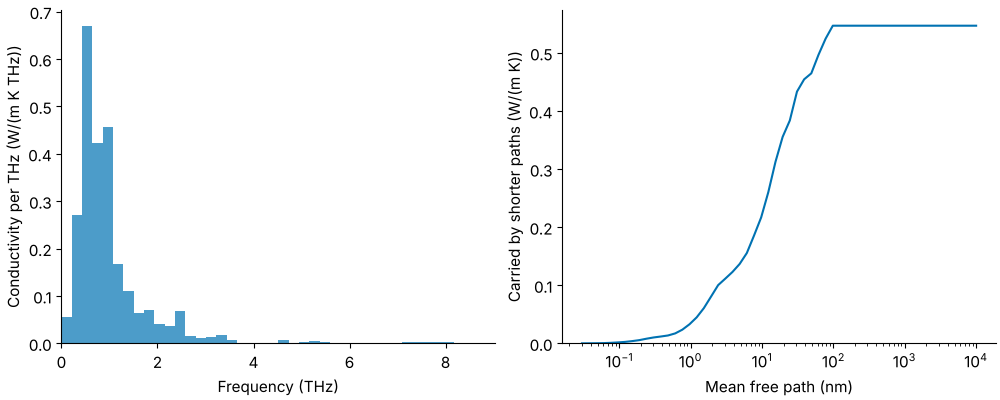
Which phonons of S41 carry the particle part of the conductivity at 300 K, by frequency (left) and accumulated over mean free path (right). Half of it comes from under 0.8 THz, and half from paths shorter than 13 nm.

Walls a distance L apart add a rate of about v/L to each mode. This is the mean conductivity with them, taking the terms between branches as unchanged, beside that of an isotopically pure crystal.

| T (K) | Large crystal | L = 10 nm | L = 30 nm | L = 100 nm | L = 1,000 nm | No isotopes |
| --- | --- | --- | --- | --- | --- | --- |
| 100 | 1.97 | 0.556 | 0.900 | 1.33 | 1.85 | 1.98 |
| 300 | 0.679 | 0.394 | 0.503 | 0.597 | 0.668 | 0.680 |
| 600 | 0.426 | 0.321 | 0.370 | 0.403 | 0.424 | 0.426 |

#### Convergence

At 300 K, as means over directions in W/(m K):

| Run | Wave vectors | Range of the constants (Å) | As particles | Between branches | Total |
| --- | --- | --- | --- | --- | --- |
| Main | 512 | 6.79 | 0.547 | 0.132 | 0.679 |
| Coarser mesh | 216 | 6.79 | 0.498 | 0.141 | 0.639 |
| Coarser mesh and shorter range | 216 | 5.57 | 0.497 | 0.141 | 0.638 |

The runs' differences give an error bar on the mean at 300 K. Where the finer mesh gives more, what a mesh misses is taken to go as its spacing.

| Source | Arithmetic | Change (W/(m K)) |
| --- | --- | --- |
| Mesh, carried on to an endless one | (0.679 − 0.639)/(∛(512/216) − 1) | 0.120 |
| Range of the constants | 0.638 − 0.639 | −0.001 |

The root of the sum of their squares is 0.120 W/(m K).

A finite mesh misses the longest sound waves, and relaxation times treat collisions that keep the crystal momentum as if they resisted the flow. Both tend to make the value too low, and leaving out four-phonon scattering and defects makes it too high.

### The polymorph's values

At 300 K the mean is 0.68 ± 0.12 W/(m K). That bar is the mean's alone, and covers the mesh and the range of the third-order constants, but those constants weren't tested against DFT for S41. It doesn't cover the harmonic supercell's size, four-phonon scattering, the shift of frequencies with temperature or defects, which may matter more.

At 300 K S41 conducts 0.331, 1.15 and 0.563 W/(m K) along its conventional axes a, b and c. Half of its particle part comes from mean free paths under 13 nm, and grains of 30 nm would bring the mean down to 0.503 W/(m K).

In S41 44% of the rms force at 600 K isn't harmonic, so its values at that temperature and above are rough. For Li in S41 52% of the rms force isn't harmonic at 300 K, so that element's motion is rough from there. No separate long-range electric term is added to the phonons, so the splitting of longitudinal from transverse optical modes is missing at Γ and rough near it. The values are for a perfect crystal, and assume that the phase survives at each temperature.



Further known sources of error: the mesh of k-points or wave vectors.

## Inelastic neutron scattering of polymorph S41

The phonons here are calculated in the learned interatomic potential that was used for the structure search.

A neutron that creates a phonon loses that phonon's energy, so the scattering at each momentum transfer Q maps the spectrum. For one mode of angular frequency ω and eigenvector e, the strength is |Σ b·exp(−Q·U·Q/2)·(Q·e)/√m|²·(n + 1)·ħ/(2ω). Σ runs over the primitive cell's N atoms, b is the natural element's coherent scattering length in pymatgen's table, U the atom's mean square displacement, m its mass and n the mode's occupation. The dynamical matrix is taken at Q with the atoms' positions in its phases, so e already holds the phase factor through which the atoms interfere. S(Q, E) is the sum of the strengths in an energy bin, averaged over the directions of Q, and divided by N and by the bin's width. Modes under 0.1 THz are left out.

### Polymorph S41

The phonons are the learned potential's, from a supercell of 1372 atoms. In each of 40 shells of Q, 0.25 1/Å thick, 100 vectors were drawn at random. The table gives S(Q, E) in thousandths of fm² per meV and atom, averaged over ranges of Q in 1/Å. Empty rows are skipped. Below the optical modes the scattering comes from few of the vectors, and is the least sure. Warming fills the low modes, but its thermal factor also weakens every one-phonon line, so the warm spectrum can lie under the cold one at high energies.

| Energy (meV) | 20 K, Q 0 to 2 | 20 K, Q 2 to 4 | 20 K, Q 4 to 6 | 20 K, Q 6 to 8 | 20 K, Q 8 to 10 | 300 K, Q 2 to 10 |
| --- | --- | --- | --- | --- | --- | --- |
| 0.0 to 0.9 | 2.0 | 7.9 | 54.8 | 67.4 | 33.9 | 263.1 |
| 0.9 to 1.9 | 3.7 | 21.7 | 65.3 | 62.9 | 185.3 | 350.3 |
| 1.9 to 2.8 | 3.5 | 43.1 | 107.0 | 187.9 | 224.9 | 511.4 |
| 2.8 to 3.7 | 5.1 | 46.8 | 104.3 | 213.6 | 319.3 | 493.3 |
| 3.7 to 4.6 | 6.1 | 50.3 | 130.3 | 242.7 | 355.6 | 464.2 |
| 4.6 to 5.6 | 8.2 | 78.7 | 175.0 | 338.2 | 476.3 | 551.0 |
| 5.6 to 6.5 | 7.6 | 69.4 | 172.6 | 310.4 | 482.1 | 472.8 |
| 6.5 to 7.4 | 6.1 | 54.1 | 135.1 | 248.4 | 381.7 | 334.3 |
| 7.4 to 8.3 | 5.4 | 55.3 | 134.7 | 261.6 | 378.6 | 309.1 |
| 8.3 to 9.3 | 5.0 | 46.4 | 127.6 | 220.6 | 338.2 | 245.4 |
| 9.3 to 10.2 | 2.5 | 24.7 | 66.5 | 119.2 | 184.3 | 122.8 |
| 10.2 to 11.1 | 1.7 | 16.0 | 42.4 | 72.9 | 115.0 | 71.2 |
| 11.1 to 12.0 | 3.5 | 23.1 | 64.0 | 106.4 | 168.0 | 100.7 |
| 12.0 to 13.0 | 3.2 | 23.8 | 63.6 | 103.3 | 164.9 | 97.3 |
| 13.0 to 13.9 | 1.7 | 11.4 | 27.4 | 48.7 | 74.5 | 40.8 |
| 13.9 to 14.8 | 1.1 | 9.3 | 21.8 | 39.4 | 57.6 | 32.2 |
| 14.8 to 15.7 | 1.8 | 11.4 | 31.5 | 51.9 | 80.7 | 44.8 |
| 15.7 to 16.7 | 0.4 | 3.7 | 6.8 | 15.3 | 20.8 | 10.2 |
| 16.7 to 17.6 | 1.8 | 14.1 | 36.4 | 67.0 | 112.1 | 47.1 |
| 17.6 to 18.5 | 0.0 | 0.0 | 0.3 | 0.0 | 0.0 | 0.1 |
| 18.5 to 19.4 | 2.7 | 15.1 | 37.2 | 70.7 | 107.8 | 47.4 |
| 19.4 to 20.4 | 0.7 | 4.7 | 11.3 | 18.1 | 22.2 | 10.1 |
| 20.4 to 21.3 | 0.6 | 3.1 | 6.9 | 9.9 | 11.2 | 5.0 |
| 21.3 to 22.2 | 2.1 | 9.4 | 22.5 | 45.6 | 66.3 | 25.9 |
| 22.2 to 23.1 | 1.6 | 9.5 | 22.0 | 37.5 | 57.0 | 21.8 |
| 23.1 to 24.1 | 1.3 | 7.6 | 17.5 | 28.0 | 34.2 | 12.4 |
| 24.1 to 25.0 | 1.0 | 6.5 | 16.1 | 23.1 | 29.7 | 10.4 |
| 25.0 to 25.9 | 1.3 | 8.2 | 20.4 | 32.3 | 40.3 | 13.7 |
| 25.9 to 26.8 | 0.9 | 5.6 | 13.4 | 21.6 | 31.2 | 10.7 |
| 26.8 to 27.8 | 1.7 | 7.2 | 20.3 | 34.5 | 49.7 | 17.9 |
| 27.8 to 28.7 | 2.0 | 8.0 | 23.2 | 42.1 | 59.6 | 21.7 |
| 28.7 to 29.6 | 1.6 | 6.2 | 17.0 | 28.6 | 41.0 | 14.5 |
| 29.6 to 30.5 | 2.8 | 12.7 | 35.3 | 62.2 | 84.8 | 30.0 |
| 30.5 to 31.5 | 1.3 | 7.7 | 18.1 | 32.6 | 38.8 | 14.8 |
| 31.5 to 32.4 | 0.4 | 2.4 | 6.0 | 11.4 | 13.6 | 4.8 |
| 32.4 to 33.3 | 0.4 | 2.8 | 5.2 | 8.7 | 12.2 | 3.9 |
| 33.3 to 34.3 | 0.2 | 1.1 | 3.2 | 4.1 | 5.7 | 1.8 |
| 34.3 to 35.2 | 0.0 | 0.4 | 1.2 | 1.4 | 1.1 | 0.6 |
| 35.2 to 36.1 | 0.0 | 0.2 | 0.3 | 0.1 | 0.4 | 0.1 |

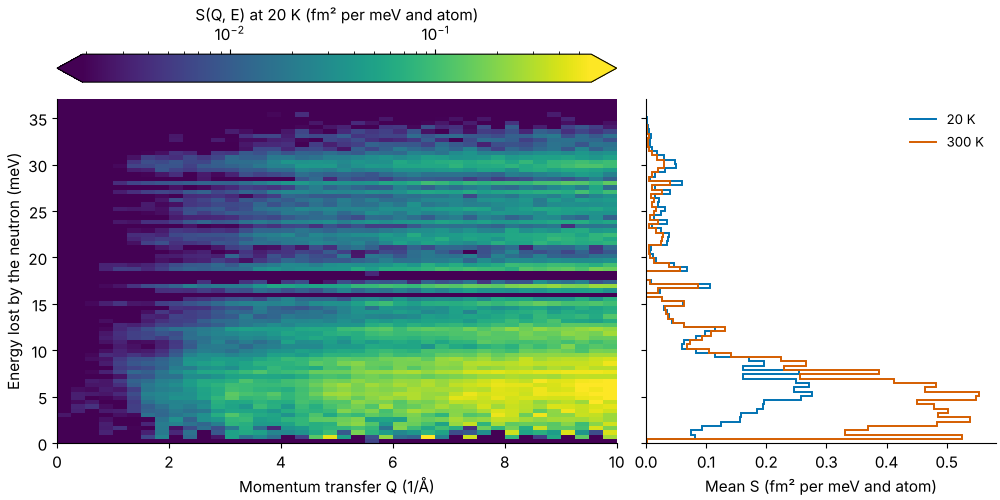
The coherent one-phonon scattering by a powder of S41 at 20 K (left, on a logarithmic scale), and its mean over Q from 2 to 10 1/Å at two temperatures (right). The speckle comes from sampling 100 vectors in each shell of Q.

These are the peaks of the mean spectrum at 20 K. A peak is a bin, 0.46 meV wide, that stands over three combined standard errors above the dip between it and any higher one. The search starts after the first bin that lies wholly above 0.1 THz, and at most the ten highest are listed.

| Energy (meV) | THz | S (fm² per meV and atom) | Standard error of S over ten batches of directions |
| --- | --- | --- | --- |
| 5.3 | 1.29 | 0.2766 | ±0.0059 |
| 7.6 | 1.85 | 0.2541 | ±0.0054 |
| 8.6 | 2.07 | 0.1959 | ±0.0039 |
| 12.3 | 2.97 | 0.1150 | ±0.0025 |
| 15.0 | 3.64 | 0.0618 | ±0.0015 |
| 16.9 | 4.09 | 0.1061 | ±0.0033 |
| 18.7 | 4.53 | 0.0688 | ±0.0024 |
| 27.1 | 6.55 | 0.0406 | ±0.0014 |
| 28.0 | 6.77 | 0.0594 | ±0.0021 |
| 29.9 | 7.22 | 0.0496 | ±0.0020 |

### Limits

As a test, six supercells were drawn from the harmonic phonons' own distribution of displacements, with zero-point motion. This is the rms force that the harmonic constants miss in them, as a share of the whole, at the first of 100, 300 and 600 K where it passes 40%. The test's supercell is smaller than the phonons', and has harmonic constants of its own. A large share need not shift an element's mean frequency much.

| T (K) | All atoms of S41 | Li | Ga | Pd | I |
| --- | --- | --- | --- | --- | --- |
| 300 | 34% | 52% | 31% | 31% | 34% |
| 600 | 44% | 64% | 43% | 36% | 44% |

The bars cover the sampling alone. Incoherent scattering, absorption, scattering by several phonons and the modes' widths are left out, as is which Q and E an instrument can reach. In S41 44% of the rms force at 600 K isn't harmonic, so its values at that temperature and above are rough. For Li in S41 52% of the rms force isn't harmonic at 300 K, so that element's motion is rough from there. No separate long-range electric term is added to the phonons, so the splitting of longitudinal from transverse optical modes is missing at Γ and rough near it.

## Powder patterns and thermal motion of polymorph S41

DFT here is VASP in r²SCAN+rVV10.

The phonons here are calculated in the learned interatomic potential that was used for the structure search.

A powder pattern is how a laboratory would recognise the phase. The lines' places follow from the cell by Bragg's law, λ = 2d sin θ, and their strengths from the structure factor F = Σ f·exp(−2π² g·U·g)·exp(2πi g·r), summed over the atoms. Here g is the reciprocal vector of length 1/d, r an atom's place, U its tensor of mean square displacements, and f its scattering strength. For X-rays f starts at the atomic number and falls with sin θ/λ, and for neutrons it's a fixed length, which doesn't grow with the atomic number. Both come from standard tables for neutral, natural atoms. The wavelength is set to λ = 1.5406 Å (copper Kα₁) throughout.

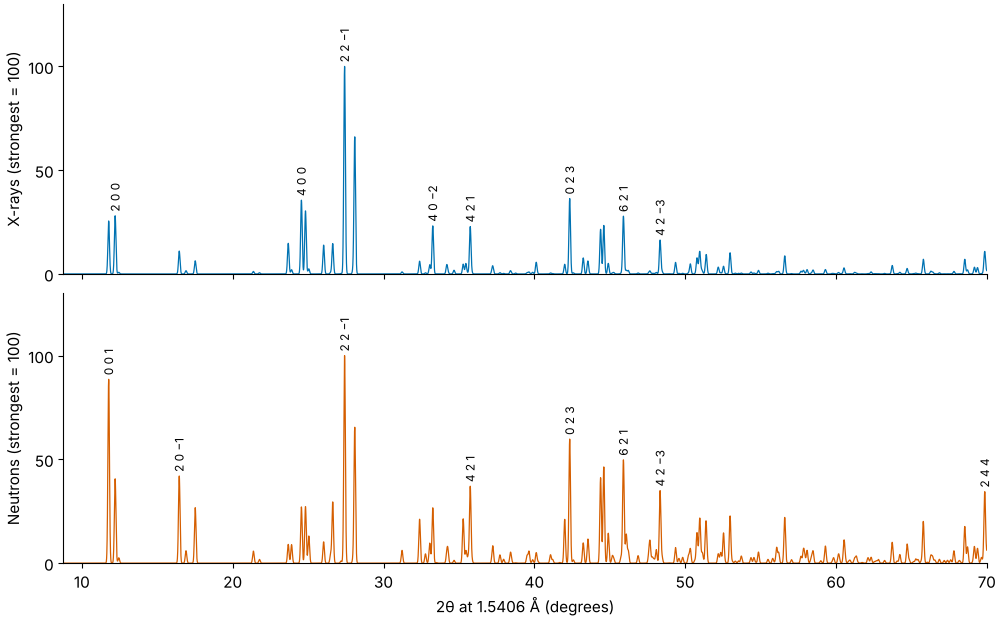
The calculated powder pattern of S41, for X-rays (top) and neutrons (bottom). Lines are given a full width of 0.12°, and some strong peaks are labelled, in the conventional cell of S41, by the reflection that adds the most at their top.

### Polymorph S41

DFT's static cell, in Cm, has a = 14.366, b = 8.098 and c = 7.459 Å, with α = 90.0°, β = 93.3° and γ = 90.1°. The thermal strain comes from the learned potential's phonons in twelve strained cells. To first order it is the elastic compliance times Σ E·γ/V, where E is a mode's energy with its zero-point part, γ its Grüneisen tensor and V the volume. At 300 K that gives 1.05%, 0.72% and 0.84% along a, b and c. The cell then has a = 14.516, b = 8.156 and c = 7.522 Å, with α = 90.0°, β = 93.5° and γ = 90.1°, which is 2.6% larger in volume. The fractional coordinates are left as DFT's.

#### Thermal motion

An atom of mass m has U = Σ E·e·e*/(m·ω²), averaged over the mesh's wave vectors and summed over the branches, where E is a mode's energy with its zero-point part and e the atom's part of its eigenvector. These come from the learned potential's harmonic phonons, on a mesh of 10×10×10. A finite mesh misses a little of the longest waves' motion. At 300 K the distinct sites have the following, in Å², with B = 8π²U for the mean.

| Element and Wyckoff letter | x | y | z | Least U | Middle | Greatest | Mean U | B |
| --- | --- | --- | --- | --- | --- | --- | --- | --- |
| Li b | 0.1110 | 0.2462 | 0.5065 | 0.0284 | 0.0430 | 0.0500 | 0.0405 | 3.20 |
| Ga a | 0.5942 | 0.9999 | 0.0876 | 0.0130 | 0.0167 | 0.0296 | 0.0198 | 1.56 |
| Ga a | 0.1595 | 0.0000 | 0.0110 | 0.0133 | 0.0158 | 0.0285 | 0.0192 | 1.52 |
| Pd b | 0.5720 | 0.2517 | 0.9043 | 0.0147 | 0.0150 | 0.0209 | 0.0168 | 1.33 |
| I b | 0.4736 | 0.2491 | 0.1982 | 0.0168 | 0.0207 | 0.0258 | 0.0211 | 1.66 |
| I a | 0.2260 | 0.5002 | 0.3409 | 0.0188 | 0.0192 | 0.0285 | 0.0222 | 1.75 |
| I b | 0.2509 | 0.7520 | 0.8248 | 0.0181 | 0.0220 | 0.0262 | 0.0221 | 1.74 |
| I a | 0.4878 | 0.9997 | 0.6791 | 0.0143 | 0.0165 | 0.0236 | 0.0182 | 1.43 |
| I a | 0.4871 | 0.4998 | 0.6754 | 0.0144 | 0.0170 | 0.0246 | 0.0187 | 1.47 |
| I a | 0.2312 | 0.0002 | 0.3375 | 0.0157 | 0.0193 | 0.0260 | 0.0203 | 1.61 |

| T (K) | Mean U of Li | Mean U of Ga | Mean U of Pd | Mean U of I |
| --- | --- | --- | --- | --- |
| 0 | 0.0127 | 0.0024 | 0.0018 | 0.0022 |
| 100 | 0.0179 | 0.0070 | 0.0059 | 0.0072 |
| 200 | 0.0285 | 0.0131 | 0.0113 | 0.0139 |
| 300 | 0.0405 | 0.0195 | 0.0168 | 0.0207 |
| 400 | 0.0529 | 0.0259 | 0.0224 | 0.0275 |
| 600 | 0.0781 | 0.0387 | 0.0335 | 0.0413 |
| 900 | 0.1163 | 0.0579 | 0.0502 | 0.0618 |

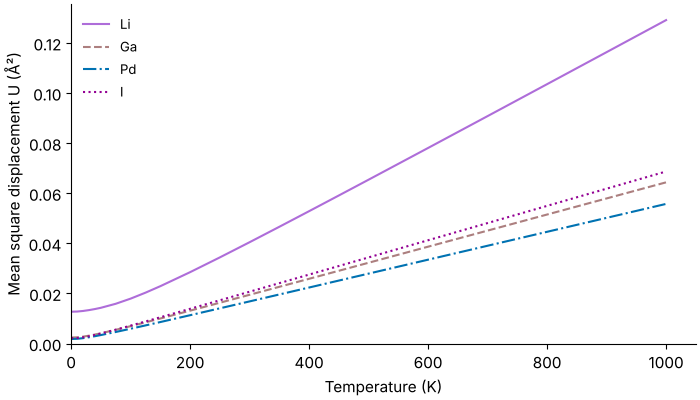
The harmonic mean square displacement along one direction in S41, averaged over directions and over each element's atoms. What remains at 0 K is zero-point motion.

#### The strongest X-ray line, worked through

For 2 2 1, d = 3.1737 Å, so 2θ = 28.09° and sin θ/λ = 0.1575 per Å. Each element's sum is over its atoms in the calculated cell of 14, and holds their phases and thermal factors.

| Element | f (electrons) | Sum, real part | Imaginary part |
| --- | --- | --- | --- |
| Li | 1.87 | 0.240 | 1.822 |
| Ga | 26.48 | −0.623 | 1.808 |
| Pd | 39.90 | −1.852 | −0.578 |
| I | 45.18 | −0.854 | −6.627 |

Adding f times each sum gives |F| = 300.1 electrons. The line's strength is |F|² times the number of equivalent reflections, 4, times the Lorentz and polarisation factor (1 + cos²2θ)/(sin²θ·cos θ) = 31.1. Neutrons have the same form without the factor 1 + cos²2θ.

#### Lines

From 2θ = 3.1° to 70°, 176 distinct reflections reach 1% of the strongest for X-rays or for neutrons. These are the 150 strongest. Reflections that overlap are listed apart.

| h k l | d (Å) | 2θ (°) | Equivalents | X-ray F (electrons) | X-ray strength (strongest = 100) | Neutron F (fm) | Neutron strength (strongest = 100) |
| --- | --- | --- | --- | --- | --- | --- | --- |
| 0 0 1 | 7.5071 | 11.78 | 2 | 107.7 | 38.7 | 24.8 | 100.0 |
| 2 0 0 | 7.2442 | 12.21 | 2 | 117.1 | 42.5 | 17.4 | 45.9 |
| 1 1 0 | 7.1043 | 12.45 | 4 | 14.1 | 1.2 | 3.2 | 2.9 |
| 2 0 −1 | 5.3820 | 16.46 | 2 | 99.4 | 16.7 | 23.8 | 47.4 |
| 1 1 −1 | 5.2402 | 16.91 | 4 | 27.2 | 2.4 | 6.5 | 6.8 |
| 2 0 1 | 5.0587 | 17.52 | 2 | 80.4 | 9.6 | 20.2 | 30.2 |
| 3 1 0 | 4.1538 | 21.37 | 4 | 30.5 | 1.8 | 8.1 | 6.6 |
| 0 2 0 | 4.0780 | 21.78 | 2 | 30.4 | 0.9 | 6.5 | 2.0 |
| 0 0 2 | 3.7535 | 23.68 | 2 | 167.7 | 22.4 | 15.7 | 10.2 |
| 3 1 −1 | 3.7195 | 23.90 | 4 | 44.5 | 3.1 | 11.1 | 10.0 |
| 4 0 0 | 3.6221 | 24.56 | 2 | 270.4 | 53.9 | 28.2 | 30.6 |
| 0 2 1 | 3.5833 | 24.83 | 4 | 178.8 | 46.1 | 20.2 | 30.8 |
| 3 1 1 | 3.5552 | 25.03 | 4 | 16.8 | 0.4 | 4.8 | 1.7 |
| 2 2 0 | 3.5522 | 25.05 | 4 | 48.7 | 3.4 | 13.4 | 13.2 |
| 2 0 −2 | 3.4203 | 26.03 | 2 | 179.7 | 21.1 | 18.4 | 11.6 |
| 1 1 −2 | 3.3613 | 26.50 | 4 | 28.4 | 1.0 | 8.4 | 4.7 |
| 4 0 −1 | 3.3443 | 26.63 | 2 | 188.7 | 22.1 | 31.8 | 33.2 |
| 2 0 2 | 3.2515 | 27.41 | 2 | 314.5 | 57.9 | 37.9 | 44.8 |
| 2 2 −1 | 3.2493 | 27.43 | 4 | 287.0 | 96.3 | 33.6 | 70.0 |
| 4 0 1 | 3.1860 | 27.98 | 2 | 66.0 | 2.4 | 8.3 | 2.1 |
| 2 2 1 | 3.1737 | 28.09 | 4 | 300.1 | 100.0 | 35.2 | 73.8 |
| 3 1 −2 | 2.8618 | 31.23 | 4 | 41.2 | 1.5 | 12.0 | 7.0 |
| 0 2 2 | 2.7616 | 32.39 | 4 | 106.8 | 9.3 | 22.9 | 23.9 |
| 5 1 0 | 2.7297 | 32.78 | 4 | 32.6 | 0.8 | 10.7 | 5.1 |
| 4 2 0 | 2.7068 | 33.07 | 4 | 92.8 | 6.7 | 15.8 | 10.9 |
| 4 0 −2 | 2.6910 | 33.27 | 2 | 301.7 | 35.2 | 37.3 | 30.1 |
| 2 2 −2 | 2.6201 | 34.19 | 4 | 93.1 | 6.3 | 10.7 | 4.7 |
| 5 1 −1 | 2.6148 | 34.27 | 4 | 45.4 | 1.5 | 12.9 | 6.8 |
| 4 2 −1 | 2.5848 | 34.68 | 4 | 61.7 | 2.7 | 6.2 | 1.5 |
| 2 2 2 | 2.5417 | 35.28 | 4 | 102.6 | 7.1 | 24.9 | 24.1 |
| 4 0 2 | 2.5294 | 35.46 | 2 | 149.6 | 7.5 | 17.7 | 6.0 |
| 5 1 1 | 2.5186 | 35.62 | 4 | 33.2 | 0.7 | 9.5 | 3.5 |
| 4 2 1 | 2.5095 | 35.75 | 4 | 228.6 | 34.5 | 33.1 | 41.5 |
| 0 0 3 | 2.5024 | 35.86 | 2 | 51.1 | 0.9 | 9.3 | 1.6 |
| 6 0 0 | 2.4147 | 37.20 | 2 | 90.8 | 2.5 | 11.1 | 2.2 |
| 2 0 −3 | 2.4117 | 37.25 | 2 | 117.4 | 4.2 | 21.3 | 8.0 |
| 1 1 −3 | 2.3831 | 37.72 | 4 | 40.4 | 1.0 | 11.4 | 4.5 |
| 3 3 0 | 2.3681 | 37.97 | 4 | 26.5 | 0.4 | 7.9 | 2.1 |
| 6 0 −1 | 2.3414 | 38.42 | 2 | 89.3 | 2.2 | 17.4 | 5.0 |
| 1 1 3 | 2.3380 | 38.47 | 4 | 23.8 | 0.3 | 7.0 | 1.6 |
| 3 3 −1 | 2.2784 | 39.52 | 4 | 42.3 | 0.9 | 11.3 | 4.1 |
| 5 1 −2 | 2.2716 | 39.64 | 4 | 52.5 | 1.4 | 14.2 | 6.4 |
| 6 0 1 | 2.2583 | 39.89 | 2 | 67.7 | 1.2 | 11.0 | 1.9 |
| 4 2 −2 | 2.2454 | 40.13 | 4 | 129.3 | 8.5 | 13.6 | 5.7 |
| 3 1 −3 | 2.1958 | 41.07 | 4 | 38.0 | 0.7 | 12.4 | 4.6 |
| 1 3 −2 | 2.1885 | 41.22 | 4 | 23.7 | 0.3 | 8.1 | 1.9 |
| 5 1 2 | 2.1488 | 42.01 | 4 | 29.6 | 0.4 | 8.0 | 1.8 |
| 4 2 2 | 2.1488 | 42.01 | 4 | 120.1 | 6.7 | 27.9 | 22.0 |
| 0 2 3 | 2.1327 | 42.35 | 4 | 348.5 | 55.1 | 49.2 | 67.5 |
| 4 0 −3 | 2.1211 | 42.59 | 2 | 60.0 | 0.8 | 11.3 | 1.8 |
| 6 0 −2 | 2.0905 | 43.24 | 2 | 232.5 | 11.7 | 28.6 | 11.0 |
| 6 2 0 | 2.0769 | 43.54 | 4 | 117.2 | 5.9 | 15.1 | 6.0 |
| 2 2 −3 | 2.0757 | 43.57 | 4 | 96.6 | 4.0 | 16.9 | 7.5 |
| 0 4 0 | 2.0390 | 44.39 | 2 | 400.0 | 32.6 | 60.1 | 46.5 |
| 3 3 −2 | 2.0309 | 44.58 | 4 | 37.4 | 0.6 | 11.8 | 3.6 |
| 6 2 −1 | 2.0297 | 44.61 | 4 | 294.2 | 34.9 | 43.9 | 49.2 |
| 2 2 3 | 2.0170 | 44.90 | 4 | 139.4 | 7.7 | 25.4 | 16.3 |
| 7 1 0 | 2.0057 | 45.17 | 4 | 37.9 | 0.6 | 12.3 | 3.8 |
| 4 0 3 | 2.0017 | 45.27 | 2 | 71.9 | 1.0 | 13.5 | 2.3 |
| 5 3 0 | 1.9817 | 45.75 | 4 | 35.1 | 0.5 | 11.2 | 3.0 |
| 6 0 2 | 1.9759 | 45.89 | 2 | 282.0 | 15.1 | 41.5 | 20.9 |
| 6 2 1 | 1.9749 | 45.92 | 4 | 273.8 | 28.3 | 39.0 | 36.8 |
| 0 4 1 | 1.9677 | 46.09 | 4 | 77.3 | 2.2 | 22.6 | 12.3 |
| 7 1 −1 | 1.9674 | 46.10 | 4 | 32.8 | 0.4 | 11.6 | 3.2 |
| 2 4 0 | 1.9622 | 46.23 | 4 | 82.6 | 2.5 | 16.7 | 6.7 |
| 5 3 −1 | 1.9364 | 46.88 | 4 | 44.2 | 0.7 | 13.2 | 4.1 |
| 7 1 1 | 1.9094 | 47.59 | 4 | 45.2 | 0.7 | 12.9 | 3.8 |
| 2 4 −1 | 1.9063 | 47.67 | 4 | 76.5 | 2.0 | 22.3 | 11.3 |
| 5 1 −3 | 1.9006 | 47.82 | 4 | 33.7 | 0.4 | 11.8 | 3.2 |
| 5 3 1 | 1.8963 | 47.93 | 4 | 30.6 | 0.3 | 9.7 | 2.1 |
| 2 4 1 | 1.8907 | 48.09 | 4 | 56.5 | 1.1 | 18.1 | 7.3 |
| 4 2 −3 | 1.8814 | 48.34 | 4 | 270.9 | 24.7 | 42.1 | 39.3 |
| 0 0 4 | 1.8768 | 48.46 | 2 | 103.4 | 1.8 | 17.5 | 3.4 |
| 2 0 −4 | 1.8447 | 49.36 | 2 | 229.6 | 8.5 | 28.1 | 8.5 |
| 1 3 −3 | 1.8369 | 49.59 | 4 | 37.4 | 0.4 | 11.0 | 2.6 |
| 1 1 −4 | 1.8283 | 49.84 | 4 | 38.5 | 0.5 | 12.2 | 3.2 |
| 7 1 −2 | 1.8149 | 50.23 | 4 | 42.5 | 0.6 | 12.5 | 3.3 |
| 8 0 0 | 1.8111 | 50.34 | 2 | 218.5 | 7.3 | 27.3 | 7.7 |
| 4 2 3 | 1.7965 | 50.78 | 4 | 193.4 | 11.3 | 28.0 | 16.0 |
| 0 4 2 | 1.7916 | 50.93 | 4 | 120.4 | 4.3 | 13.4 | 3.7 |
| 2 0 4 | 1.7901 | 50.98 | 2 | 298.1 | 13.2 | 46.3 | 21.7 |
| 8 0 −1 | 1.7859 | 51.10 | 2 | 129.1 | 2.5 | 17.9 | 3.3 |
| 5 3 −2 | 1.7840 | 51.16 | 4 | 42.6 | 0.5 | 13.3 | 3.6 |
| 6 2 2 | 1.7776 | 51.36 | 4 | 112.7 | 3.7 | 25.5 | 13.0 |
| 4 4 0 | 1.7761 | 51.41 | 4 | 199.0 | 11.6 | 25.1 | 12.6 |
| 2 4 −2 | 1.7511 | 52.19 | 4 | 132.8 | 5.0 | 16.1 | 5.1 |
| 3 3 −3 | 1.7467 | 52.33 | 4 | 29.7 | 0.2 | 11.2 | 2.4 |
| 3 1 −4 | 1.7456 | 52.37 | 4 | 47.0 | 0.6 | 13.9 | 3.8 |
| 4 4 −1 | 1.7403 | 52.54 | 4 | 142.2 | 5.6 | 29.2 | 16.4 |
| 2 4 2 | 1.7270 | 52.98 | 4 | 236.3 | 15.2 | 35.3 | 23.8 |
| 7 1 2 | 1.7265 | 53.00 | 4 | 30.6 | 0.3 | 10.4 | 2.0 |
| 0 2 4 | 1.7048 | 53.72 | 4 | 49.5 | 0.6 | 14.4 | 3.9 |
| 6 0 3 | 1.6862 | 54.36 | 2 | 106.7 | 1.5 | 18.2 | 3.0 |
| 2 2 −4 | 1.6807 | 54.56 | 4 | 51.7 | 0.7 | 13.0 | 3.1 |
| 8 0 −2 | 1.6721 | 54.86 | 2 | 144.1 | 2.6 | 25.9 | 6.0 |
| 8 2 0 | 1.6546 | 55.49 | 4 | 46.8 | 0.5 | 10.8 | 2.0 |
| 7 3 0 | 1.6461 | 55.80 | 4 | 35.9 | 0.3 | 12.1 | 2.6 |
| 2 2 4 | 1.6389 | 56.07 | 4 | 83.1 | 1.7 | 22.0 | 8.4 |
| 8 2 −1 | 1.6354 | 56.20 | 4 | 89.3 | 1.9 | 18.0 | 5.6 |
| 4 0 4 | 1.6258 | 56.56 | 2 | 77.4 | 0.7 | 17.8 | 2.7 |
| 7 3 −1 | 1.6247 | 56.60 | 4 | 28.5 | 0.2 | 11.3 | 2.2 |
| 4 4 −2 | 1.6247 | 56.61 | 4 | 230.9 | 12.5 | 34.7 | 20.7 |
| 7 1 −3 | 1.6130 | 57.05 | 4 | 33.5 | 0.3 | 10.6 | 1.9 |
| 8 2 1 | 1.5969 | 57.68 | 4 | 94.7 | 2.0 | 15.0 | 3.7 |
| 8 0 2 | 1.5930 | 57.84 | 2 | 146.4 | 2.4 | 26.7 | 5.9 |
| 7 3 1 | 1.5915 | 57.89 | 4 | 41.5 | 0.4 | 12.9 | 2.8 |
| 5 1 −4 | 1.5904 | 57.94 | 4 | 30.1 | 0.2 | 10.8 | 1.9 |
| 4 4 2 | 1.5869 | 58.08 | 4 | 115.1 | 2.9 | 16.4 | 4.4 |
| 5 3 −3 | 1.5866 | 58.09 | 4 | 25.2 | 0.1 | 10.5 | 1.8 |
| 9 1 0 | 1.5791 | 58.39 | 4 | 40.9 | 0.4 | 12.6 | 2.6 |
| 4 2 −4 | 1.5769 | 58.48 | 4 | 113.2 | 2.8 | 19.3 | 6.1 |
| 6 2 3 | 1.5579 | 59.27 | 4 | 54.7 | 0.6 | 11.9 | 2.2 |
| 6 4 0 | 1.5572 | 59.30 | 4 | 69.6 | 1.0 | 10.4 | 1.7 |
| 2 4 −3 | 1.5569 | 59.31 | 4 | 89.8 | 1.7 | 19.1 | 5.8 |
| 1 3 −4 | 1.5441 | 59.85 | 4 | 33.9 | 0.2 | 12.0 | 2.3 |
| 6 4 −1 | 1.5370 | 60.16 | 4 | 66.8 | 0.9 | 15.4 | 3.7 |
| 7 3 −2 | 1.5356 | 60.22 | 4 | 37.4 | 0.3 | 12.1 | 2.3 |
| 6 0 −4 | 1.5284 | 60.53 | 2 | 204.5 | 4.2 | 37.3 | 10.8 |
| 9 1 1 | 1.5267 | 60.60 | 4 | 36.8 | 0.3 | 12.2 | 2.3 |
| 4 2 4 | 1.5099 | 61.35 | 4 | 51.9 | 0.5 | 15.6 | 3.7 |
| 3 3 −4 | 1.4931 | 62.11 | 4 | 37.7 | 0.3 | 13.0 | 2.5 |
| 2 0 −5 | 1.4886 | 62.32 | 2 | 123.7 | 1.4 | 18.1 | 2.4 |
| 1 1 −5 | 1.4781 | 62.82 | 4 | 29.9 | 0.2 | 11.6 | 2.0 |
| 1 1 5 | 1.4600 | 63.69 | 4 | 30.8 | 0.2 | 10.9 | 1.7 |
| 6 4 −2 | 1.4591 | 63.73 | 4 | 183.2 | 6.1 | 26.6 | 10.1 |
| 10 0 0 | 1.4488 | 64.24 | 2 | 113.9 | 1.2 | 24.7 | 4.3 |
| 6 0 4 | 1.4393 | 64.71 | 2 | 188.1 | 3.1 | 29.7 | 6.2 |
| 10 0 −1 | 1.4393 | 64.72 | 2 | 95.7 | 0.8 | 19.6 | 2.7 |
| 3 1 −5 | 1.4367 | 64.85 | 4 | 31.1 | 0.2 | 11.6 | 1.9 |
| 4 4 3 | 1.4280 | 65.29 | 4 | 58.7 | 0.6 | 12.7 | 2.2 |
| 4 0 −5 | 1.4184 | 65.79 | 2 | 116.3 | 1.1 | 20.5 | 2.9 |
| 6 4 2 | 1.4184 | 65.79 | 4 | 224.8 | 8.5 | 37.7 | 19.5 |
| 0 2 5 | 1.4089 | 66.29 | 4 | 108.1 | 1.9 | 16.7 | 3.8 |
| 10 0 1 | 1.4065 | 66.42 | 2 | 123.2 | 1.3 | 19.3 | 2.5 |
| 5 5 −1 | 1.4039 | 66.55 | 4 | 28.6 | 0.1 | 11.1 | 1.7 |
| 2 2 −5 | 1.3983 | 66.86 | 4 | 73.7 | 0.9 | 12.5 | 2.1 |
| 9 3 0 | 1.3846 | 67.60 | 4 | 35.3 | 0.2 | 11.8 | 1.8 |
| 0 4 4 | 1.3808 | 67.82 | 4 | 84.7 | 1.1 | 16.1 | 3.4 |
| 10 0 −2 | 1.3807 | 67.82 | 2 | 96.6 | 0.7 | 22.6 | 3.4 |
| 2 2 5 | 1.3681 | 68.53 | 4 | 190.3 | 5.6 | 29.7 | 11.4 |
| 2 4 −4 | 1.3678 | 68.55 | 4 | 184.4 | 5.2 | 26.0 | 8.7 |
| 10 2 0 | 1.3648 | 68.72 | 4 | 135.8 | 2.8 | 23.9 | 7.4 |
| 4 0 5 | 1.3576 | 69.14 | 2 | 65.0 | 0.3 | 18.2 | 2.1 |
| 10 2 −1 | 1.3568 | 69.18 | 4 | 167.6 | 4.3 | 21.3 | 5.8 |
| 8 4 0 | 1.3534 | 69.38 | 4 | 175.7 | 4.6 | 25.2 | 8.1 |
| 9 3 1 | 1.3489 | 69.65 | 4 | 32.6 | 0.2 | 11.9 | 1.8 |
| 8 2 3 | 1.3456 | 69.85 | 4 | 236.1 | 8.3 | 36.4 | 16.8 |
| 2 4 4 | 1.3450 | 69.88 | 4 | 239.8 | 8.5 | 42.0 | 22.3 |
| 8 4 −1 | 1.3428 | 70.01 | 4 | 103.9 | 1.6 | 16.8 | 3.5 |
| 5 5 −2 | 1.3424 | 70.03 | 4 | 41.1 | 0.3 | 13.4 | 2.3 |

### Limits

As a test, six supercells were drawn from the harmonic phonons' own distribution of displacements, with zero-point motion. This is the rms force that the harmonic constants miss in them, as a share of the whole, at the first of 100, 300 and 600 K where it passes 40%. The test's supercell is smaller than the phonons', and has harmonic constants of its own. A large share need not shift an element's mean frequency much.

| T (K) | All atoms of S41 | Li | Ga | Pd | I |
| --- | --- | --- | --- | --- | --- |
| 300 | 34% | 52% | 31% | 31% | 34% |
| 600 | 44% | 64% | 43% | 36% | 44% |

Texture, absorption, anomalous scattering and diffuse scattering are left out. In S41 44% of the rms force at 600 K isn't harmonic, so its values at that temperature and above are rough. For Li in S41 52% of the rms force isn't harmonic at 300 K, so that element's motion is rough from there. No separate long-range electric term is added to the phonons, so the splitting of longitudinal from transverse optical modes is missing at Γ and rough near it.

## Local structure and the atoms' vibrations of polymorph S41

The phonons here are calculated in the learned interatomic potential that was used for the structure search.

Total scattering and X-ray absorption fine structure see distances between atoms, blurred by vibration. Neighbours tend to move together, so the blur is less than their separate motions would give. For two atoms joined by the unit vector d, the mean square relative displacement is σ² = d·U₁·d + d·U₂·d − 2⟨(d·u₁)(d·u₂)⟩, where U is an atom's own mean square displacement and the last term is summed over all the phonons with their phases.

### Polymorph S41

The phonons are the learned potential's, from a supercell of 1372 atoms and a mesh of 10×10×10 wave vectors. Distances are those of its static structure, with no thermal expansion.

#### Near contacts

Each row is a set of contacts that symmetry makes equal, in the first shell of its two elements. Two elements are listed if their shortest distance is within 1.25 times the larger of their nearest-neighbour distances. A shell ends at the widest gap in their distances that begins within 1.35 times the shortest. σ² is in Å². The last column is the share of the two atoms' separate motion at 300 K that their moving together removes.

| Pair | Length (Å) | In the primitive cell | σ² at 20 K | σ² at 100 K | σ² at 200 K | σ² at 300 K | σ² at 450 K | σ² at 600 K | Correlation |
| --- | --- | --- | --- | --- | --- | --- | --- | --- | --- |
| Li–Pd | 3.015 | 2 | 0.0119 | 0.0145 | 0.0215 | 0.0298 | 0.0430 | 0.0566 | 34% |
| Li–I | 2.919 | 2 | 0.0126 | 0.0154 | 0.0231 | 0.0323 | 0.0467 | 0.0615 | 51% |
| Li–I | 2.952 | 2 | 0.0136 | 0.0166 | 0.0253 | 0.0356 | 0.0517 | 0.0681 | 45% |
| Li–I | 2.954 | 2 | 0.0132 | 0.0164 | 0.0251 | 0.0352 | 0.0511 | 0.0674 | 44% |
| Li–I | 2.959 | 2 | 0.0134 | 0.0173 | 0.0269 | 0.0379 | 0.0552 | 0.0728 | 36% |
| Li–I | 2.990 | 2 | 0.0143 | 0.0190 | 0.0300 | 0.0426 | 0.0622 | 0.0822 | 31% |
| Li–I | 3.004 | 2 | 0.0139 | 0.0193 | 0.0309 | 0.0439 | 0.0642 | 0.0848 | 33% |
| Ga–Pd | 2.457 | 2 | 0.0020 | 0.0025 | 0.0037 | 0.0052 | 0.0076 | 0.0100 | 82% |
| Ga–Pd | 2.470 | 2 | 0.0021 | 0.0026 | 0.0040 | 0.0057 | 0.0083 | 0.0109 | 82% |
| Ga–I | 2.568 | 1 | 0.0018 | 0.0021 | 0.0030 | 0.0041 | 0.0060 | 0.0079 | 87% |
| Ga–I | 2.575 | 1 | 0.0018 | 0.0021 | 0.0031 | 0.0043 | 0.0062 | 0.0082 | 89% |
| Ga–I | 2.782 | 2 | 0.0032 | 0.0056 | 0.0100 | 0.0146 | 0.0216 | 0.0287 | 61% |
| Ga–I | 2.789 | 2 | 0.0032 | 0.0057 | 0.0103 | 0.0150 | 0.0223 | 0.0296 | 62% |
| Pd–I | 2.660 | 2 | 0.0018 | 0.0022 | 0.0035 | 0.0050 | 0.0073 | 0.0097 | 86% |
| Pd–I | 2.661 | 2 | 0.0017 | 0.0022 | 0.0034 | 0.0049 | 0.0071 | 0.0094 | 88% |
| Pd–I | 2.834 | 2 | 0.0023 | 0.0034 | 0.0059 | 0.0085 | 0.0126 | 0.0167 | 72% |
| Pd–I | 2.836 | 2 | 0.0023 | 0.0034 | 0.0059 | 0.0086 | 0.0127 | 0.0169 | 72% |

Where a shell is narrow, a measurement sees its thermal σ² and the static variance of its lengths added together. By kind, and split at any gap of over 0.2 Å, these are:

| Pair | Contacts in the primitive cell | Mean length (Å) | Static variance (Å²) | Thermal σ² at 20 K (Å²) | At 300 K | Range of lengths (Å) | Range of σ² at 300 K |
| --- | --- | --- | --- | --- | --- | --- | --- |
| Li–Pd | 2 | 3.015 | 0.0000 | 0.0119 | 0.0298 | 3.015 to 3.015 | 0.0298 to 0.0298 |
| Li–I | 12 | 2.963 | 0.0008 | 0.0135 | 0.0379 | 2.919 to 3.004 | 0.0323 to 0.0439 |
| Ga–Pd | 4 | 2.463 | 0.0000 | 0.0021 | 0.0055 | 2.457 to 2.470 | 0.0052 to 0.0057 |
| Ga–I from 2.57 Å | 2 | 2.572 | 0.0000 | 0.0018 | 0.0042 | 2.568 to 2.575 | 0.0041 to 0.0043 |
| Ga–I from 2.78 Å | 4 | 2.785 | 0.0000 | 0.0032 | 0.0148 | 2.782 to 2.789 | 0.0146 to 0.0150 |
| Pd–I | 8 | 2.748 | 0.0076 | 0.0020 | 0.0068 | 2.660 to 2.836 | 0.0049 to 0.0086 |

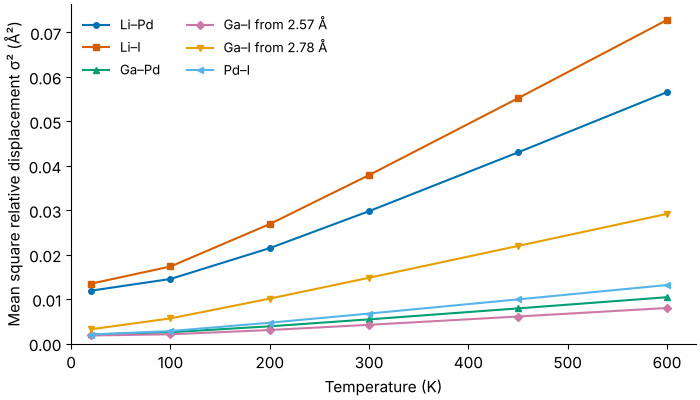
The mean σ² of each kind of near contact in S41. A stiff bond has a small value that rises slowly.

#### Pair distribution

Every pair within 13.5 Å adds a Gaussian of variance σ² at its distance. With ρᵢⱼ(r) the pairs of two elements per Å and per atom, each counted from both of its atoms, ρ the atoms per Å³ and w an element's weight, G(r) = Σ wᵢ·wⱼ·ρᵢⱼ(r)/(⟨w⟩²·r) − 4πr·ρ. Here ρ = 1/30.020. For X-rays w is taken as the atomic number, and for neutrons it is the natural element's scattering length in pymatgen's table. That length is negative for Li, whose pairs with the other elements give negative peaks. At 300 K, in 1/Å²:

| r (Å) | X-rays | neutrons |
| --- | --- | --- |
| 1.20 | −0.50 | −0.50 |
| 1.30 | −0.54 | −0.54 |
| 1.40 | −0.59 | −0.59 |
| 1.50 | −0.63 | −0.63 |
| 1.60 | −0.67 | −0.67 |
| 1.70 | −0.71 | −0.71 |
| 1.80 | −0.75 | −0.75 |
| 1.90 | −0.80 | −0.80 |
| 2.00 | −0.84 | −0.84 |
| 2.10 | −0.88 | −0.88 |
| 2.20 | −0.92 | −0.92 |
| 2.30 | −0.87 | −0.73 |
| 2.40 | −0.25 | 0.82 |
| 2.50 | 0.40 | 2.02 |
| 2.60 | 1.16 | 2.04 |
| 2.70 | 1.41 | 1.70 |
| 2.80 | 0.92 | 0.98 |
| 2.90 | 0.23 | −0.13 |
| 3.00 | −0.76 | −1.40 |
| 3.10 | −1.12 | −1.66 |
| 3.20 | −1.15 | −1.40 |
| 3.30 | −1.12 | −1.09 |
| 3.40 | −1.10 | −0.90 |
| 3.50 | −1.08 | −0.83 |
| 3.60 | −1.02 | −0.78 |
| 3.70 | −0.83 | −0.68 |
| 3.80 | −0.20 | −0.26 |
| 3.90 | 1.04 | 0.71 |
| 4.00 | 2.39 | 1.87 |
| 4.10 | 3.13 | 2.59 |
| 4.20 | 3.30 | 2.71 |
| 4.30 | 2.93 | 2.20 |
| 4.40 | 1.75 | 1.08 |
| 4.50 | 0.35 | −0.07 |
| 4.60 | −0.44 | −0.57 |
| 4.70 | −0.55 | −0.51 |
| 4.80 | −0.47 | −0.44 |
| 4.90 | −0.53 | −0.63 |
| 5.00 | −0.85 | −1.01 |
| 5.10 | −1.10 | −1.09 |
| 5.20 | −1.03 | −0.78 |
| 5.30 | −1.06 | −0.80 |
| 5.40 | −1.26 | −1.18 |
| 5.50 | −1.32 | −1.40 |
| 5.60 | −1.15 | −1.37 |
| 5.70 | −0.81 | −1.15 |
| 5.80 | −0.46 | −0.85 |
| 5.90 | −0.29 | −0.56 |
| 6.00 | −0.25 | −0.20 |
| 6.10 | −0.14 | 0.34 |
| 6.20 | 0.10 | 0.84 |
| 6.30 | 0.24 | 0.93 |
| 6.40 | 0.05 | 0.52 |
| 6.50 | −0.36 | −0.09 |
| 6.60 | −0.68 | −0.55 |
| 6.70 | −0.69 | −0.68 |
| 6.80 | −0.23 | −0.41 |
| 6.90 | 0.76 | 0.32 |
| 7.00 | 1.90 | 1.24 |
| 7.10 | 2.41 | 1.71 |
| 7.20 | 1.88 | 1.35 |
| 7.30 | 0.78 | 0.51 |
| 7.40 | −0.23 | −0.26 |
| 7.50 | −0.87 | −0.73 |
| 7.60 | −1.08 | −0.88 |
| 7.70 | −0.91 | −0.71 |
| 7.80 | −0.47 | −0.27 |
| 7.90 | 0.14 | 0.35 |
| 8.00 | 0.72 | 0.89 |

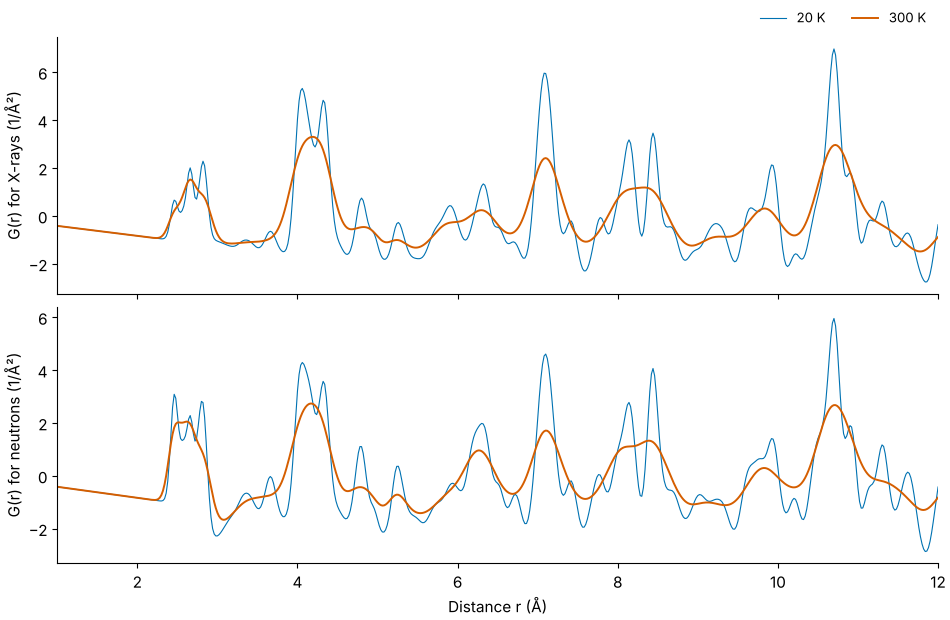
The reduced pair distribution function of S41 at 20 and 300 K, weighted for X-rays and for neutrons. The peaks' widths come from harmonic vibration alone, with no instrument's blur.

#### Kinetic energies and isotopes

An atom's kinetic energy K is half of its share of every mode's energy, and its mean force constant is its mass times its mean square angular frequency. K exceeds the classical 3kT/2 by an amount that, when hot, goes as the force constant over the mass, so among one element's sites the stiffest draws the heavy isotopes most. Modes too soft to count elsewhere are given their classical energy here. For a nominal isotope one unit heavier than the element's mean mass m, whether or not it has one, ln β = (K/kT − 3/2)/(m + 1), to first order in the mass. For the first site below at 300 K that is (42.069/25.852 − 1.5)/(6.94 + 1) = 16.03×10⁻³. Between two phases at equilibrium the difference of their 1000 ln β is the vibrational part of the fractionation, per thousand. In the heaviest elements the nucleus's size matters more.

| Element | Atoms | Nearest neighbour (Å) | K at 20 K (meV) | K at 300 K | K at 600 K | Force constant (N/m) | 1000 ln β at 300 K | At 600 K |
| --- | --- | --- | --- | --- | --- | --- | --- | --- |
| Li | 2 | 2.919 | 19.395 | 42.069 | 79.225 | 18 | 16.03 | 4.06 |
| Ga | 1 | 2.457 | 14.324 | 40.941 | 78.652 | 122 | 1.18 | 0.30 |
| Ga | 1 | 2.470 | 14.350 | 40.927 | 78.645 | 121 | 1.18 | 0.30 |
| Pd | 2 | 2.457 | 12.353 | 40.356 | 78.353 | 135 | 0.57 | 0.14 |
| I | 2 | 2.660 | 7.880 | 39.438 | 77.888 | 67 | 0.20 | 0.05 |
| I | 1 | 2.575 | 7.493 | 39.400 | 77.869 | 63 | 0.19 | 0.05 |
| I | 2 | 2.661 | 7.715 | 39.420 | 77.879 | 65 | 0.19 | 0.05 |
| I | 1 | 2.836 | 7.672 | 39.341 | 77.838 | 57 | 0.17 | 0.04 |
| I | 1 | 2.834 | 7.588 | 39.332 | 77.834 | 56 | 0.17 | 0.04 |
| I | 1 | 2.568 | 7.653 | 39.421 | 77.880 | 65 | 0.19 | 0.05 |

### Limits

As a test, six supercells were drawn from the harmonic phonons' own distribution of displacements, with zero-point motion. This is the rms force that the harmonic constants miss in them, as a share of the whole, at the first of 100, 300 and 600 K where it passes 40%. The test's supercell is smaller than the phonons', and has harmonic constants of its own. A large share need not shift an element's mean frequency much.

| T (K) | All atoms of S41 | Li | Ga | Pd | I |
| --- | --- | --- | --- | --- | --- |
| 300 | 34% | 52% | 31% | 31% | 34% |
| 600 | 44% | 64% | 43% | 36% | 44% |

The motion is harmonic, so the peaks are symmetric. These values have no error bar of their own. In S41 44% of the rms force at 600 K isn't harmonic, so its values at that temperature and above are rough. For Li in S41 52% of the rms force isn't harmonic at 300 K, so that element's motion is rough from there. No separate long-range electric term is added to the phonons, so the splitting of longitudinal from transverse optical modes is missing at Γ and rough near it.

## Optical properties of LiGaPdI4 in polymorph S41

It is one ordered structure, in space group Cm.

#### Set-up

The cell has 14 atoms, and these vectors in Å, which fix the axes x, y and z and all fractional coordinates: a₁ = (7.4589, -0.0006, -0.0128); a₂ = (0.0009, 8.0977, 0.0029); a₃ = (0.4287, 4.0394, 7.1716). The ground state is that of r²SCAN+rVV10 in VASP, at 600 eV on a 3×4×3 mesh, with 124 valence electrons.

```
       N       E                     dE             d eps       ncg     rms          rms(c)
DAV:   1    -0.276531414102E+03   -0.27653E+03   -0.34413E+00  3648   0.114E+01    0.420E+00
DAV:   2    -0.276529705112E+03    0.17090E-02   -0.38667E-01  5128   0.595E+00    0.424E+00
DAV:   3    -0.276534761245E+03   -0.50561E-02   -0.48641E-02  4848   0.137E+00    0.348E+00
DAV:   4    -0.276538333651E+03   -0.35724E-02   -0.39477E-02  5136   0.205E+00    0.237E+00
DAV:   5    -0.276538042036E+03    0.29162E-03   -0.90000E-03  4948   0.827E-01    0.204E+00
DAV:   6    -0.276538151855E+03   -0.10982E-03   -0.82911E-03  5312   0.496E-01    0.141E+00
DAV:   7    -0.276536285131E+03    0.18667E-02   -0.29176E-03  4840   0.654E-01    0.377E-01
DAV:   8    -0.276536745630E+03   -0.46050E-03   -0.15057E-03  4840   0.232E-01    0.576E-01
DAV:   9    -0.276536732140E+03    0.13490E-04   -0.19850E-04  3812   0.533E-02    0.555E-01
DAV:  10    -0.276536675753E+03    0.56387E-04   -0.53783E-05  4288   0.338E-02    0.534E-01
DAV:  11    -0.276536553430E+03    0.12232E-03   -0.73550E-06  2728   0.175E-02    0.365E-01
DAV:  12    -0.276536436595E+03    0.11684E-03   -0.22643E-05  3472   0.550E-02    0.160E-01
DAV:  13    -0.276536367906E+03    0.68689E-04   -0.58377E-06  2376   0.197E-02    0.635E-02
DAV:  14    -0.276536331798E+03    0.36108E-04   -0.25614E-06  2128   0.165E-02    0.292E-02
DAV:  15    -0.276536330460E+03    0.13383E-05   -0.31950E-06  2116   0.164E-02
   1 F= -.27653633E+03 E0= -.27653633E+03  d E =-.153783E-68
```

Its density was then held while many empty bands were found on other meshes. ε₂ is the sum of the squared dipoles of all the vertical transitions at each energy, integrated by tetrahedra, and ε₁ follows from it by the Kramers–Kronig relation. This treats electrons and holes as independent, so it has no excitons, no local fields and no transitions that need a phonon. These are the optical run's main settings.

```
ENCUT = 600
NBANDS = 195
ISMEAR = -5
SIGMA = 0.03
METAGGA = R2SCAN
LUSE_VDW = True
BPARAM = 11.95
CPARAM = 0.0093
ICHARG = 11
LOPTICS = True
OMEGAMAX = 120
NEDOS = 12001
CSHIFT = 1e-06
```

#### Convergence

On the 4×4×4 mesh VASP's real part begins with the static tensor:

```
  frequency dependent      REAL DIELECTRIC FUNCTION (independent particle, no local field effects) density-density
     E(ev)        X           Y           Z          XY          YZ          ZX
    0.000000    6.587517    7.322542    6.020429   -0.002968    0.002906   -0.023062
```

On the 5×6×5 mesh VASP's real part begins with the static tensor:

```
  frequency dependent      REAL DIELECTRIC FUNCTION (independent particle, no local field effects) density-density
     E(ev)        X           Y           Z          XY          YZ          ZX
    0.000000    6.581496    7.299536    6.020855   -0.002509    0.002297   -0.024823
```

| Mesh | Distinct points | Bands | Complete to (eV) | Least direct gap (eV) | ε₁(0) along x | Along y | Along z | Mean |
| --- | --- | --- | --- | --- | --- | --- | --- | --- |
| 4×4×4 | 36 | 208 | 24.67 | 1.115 | 6.588 | 7.323 | 6.020 | 6.644 |
| 5×6×5 | 76 | 208 | 24.91 | 1.164 | 6.582 | 7.300 | 6.021 | 6.634 |

A run is complete up to its top band's lowest level, measured from the valence top. VASP rounds the number of bands up to suit its processors, so two meshes can have unlike numbers. The finer mesh is the one used from here on. As a check, the static limit was also summed directly from the dipoles at the mesh's points, as ε = 1 + (8π e²/V) Σ w r²/ΔE, where r² is the squared dipole as a mean over x, y and z, with e² = 14.400 eV Å, V = 433.12 Å³ and w each point's weight with its spins. That gives 6.650, against 6.634 from VASP. Up to 22 eV, where both runs are complete, this sum is 6.635 on the coarser mesh and 6.620 on the finer. The table shows how this sum and the oscillator strengths build up with the transitions' energy.

| Up to (eV) | ε₁(0) so far | Electrons' worth of strength |
| --- | --- | --- |
| 2 | 1.657 | 0.68 |
| 3 | 2.578 | 2.35 |
| 4 | 3.016 | 4.03 |
| 5 | 3.657 | 8.16 |
| 6 | 4.326 | 14.45 |
| 7 | 4.853 | 21.50 |
| 8 | 5.455 | 32.12 |
| 9 | 5.848 | 40.99 |
| 10 | 6.085 | 47.66 |
| 12 | 6.345 | 57.32 |
| 14 | 6.472 | 63.94 |
| 16 | 6.538 | 68.59 |
| 18 | 6.577 | 72.08 |
| 20 | 6.603 | 75.04 |
| 22 | 6.620 | 77.39 |
| 24 | 6.632 | 79.26 |
| 26 | 6.639 | 80.78 |
| 28 | 6.643 | 81.68 |
| 30 | 6.645 | 82.01 |
| all | 6.650 | 86.32 |

A complete set of bands would give about the cell's 124 electrons, so 38 are missing, all in transitions above 24.91 eV. One electron's strength at the energy ΔE adds (4π e² ħ²/mV)/ΔE² = 3.18 eV²/ΔE² to the static permittivity. So the permittivity here is too low, by at most 38 × 3.18/24.91² = 0.19, and by less as far as those transitions lie higher.

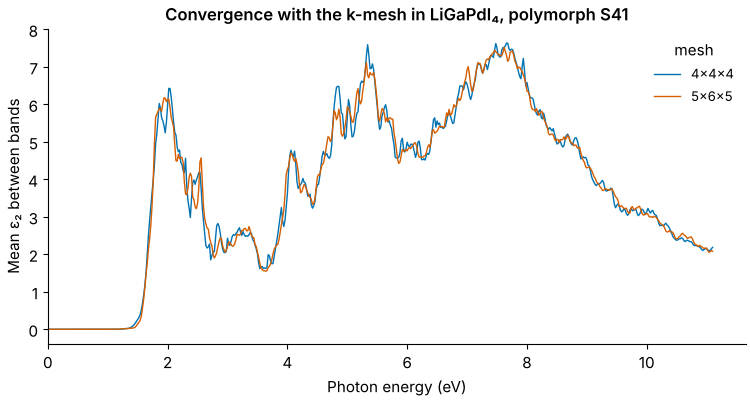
The mean ε₂ of transitions between bands on each k-mesh, as calculated, with no shift and no further smoothing.

#### The gap

The band edges were sought on the finer mesh and in a further run at the held density, at Γ and at the band edges' own points. These are VASP's levels in eV round the gap, where the edges and the least direct gap lie.

```
 k-point     2 :       0.0000    0.0000    0.0000
  band No.  band energies     occupation
     61       2.9877      2.00000
     62       3.2404      2.00000
     63       4.7105      0.00000
     64       4.9382      0.00000
 k-point     3 :       0.5000    0.0000    0.0000
  band No.  band energies     occupation
     61       2.8335      2.00000
     62       3.0968      2.00000
     63       4.2115      0.00000
     64       4.9166      0.00000
```

So r²SCAN+rVV10 has the valence top at Γ and the conduction bottom at (0.5, 0, 0), and its gap is 4.2115 − 3.2404 = 0.971 eV. The least direct gap is 1.115 eV, at (0.5, 0, 0).

A semilocal functional tends to make gaps too narrow, so the levels were calculated again in the hybrid HSE06. A gap needs fewer k-points than a spectrum does. It was run at 500 eV on a 3×3×3 mesh, with the band edges' own points added at no weight where the mesh lacks them. r²SCAN was run first with the same settings and no rVV10, to give the starting orbitals and a gap to compare with.

```
 k-point     1 :       0.0000    0.0000    0.0000
  band No.  band energies     occupation
     61       2.9928      2.00000
     62       3.2446      2.00000
     63       4.7258      0.00000
     64       4.9443      0.00000
 k-point    15 :       0.5000    0.0000    0.0000
  band No.  band energies     occupation
     61       2.8406      2.00000
     62       3.1019      2.00000
     63       4.2280      0.00000
     64       4.9265      0.00000
```

Its gap is 4.2280 − 3.2446 = 0.983 eV, and its least direct gap among these few points 1.126 eV. The hybrid then took these settings and cycles.

```
ENCUT = 500
NBANDS = 72
GGA = PE
LHFCALC = True
HFSCREEN = 0.20787
PRECFOCK = Fast
```

```
       N       E                     dE             d eps       ncg     rms          rms(c)
DAV:   1    -0.467324314509E+02   -0.46732E+02   -0.18245E+00  2980   0.119E+01    0.338E+00
DAV:   2    -0.467783131719E+02   -0.45882E-01   -0.39879E-01  3328   0.522E+00    0.302E+00
DAV:   3    -0.467752537760E+02    0.30594E-02   -0.35629E-02  3692   0.167E+00    0.288E+00
DAV:   4    -0.467760699082E+02   -0.81613E-03   -0.10039E-02  3012   0.670E-01    0.233E+00
DAV:   5    -0.467762772699E+02   -0.20736E-03   -0.10467E-03  1892   0.436E-01    0.183E+00
DAV:   6    -0.467763062916E+02   -0.29022E-04   -0.73689E-04  1568   0.305E-01    0.144E+00
DAV:   7    -0.467765139340E+02   -0.20764E-03   -0.11818E-03  1796   0.160E-01    0.111E+00
DAV:   8    -0.467766263377E+02   -0.11240E-03   -0.17685E-04  1260   0.120E-01
   1 F= -.46776626E+02 E0= -.46776626E+02  d E =-.433471E-14
```

These are its levels at every point that was run.

```
 k-point     1 :       0.0000    0.0000    0.0000
  band No.  band energies     occupation
     61       2.5487      2.00000
     62       2.9396      2.00000
     63       4.8780      0.00000
     64       5.1383      0.00000
 k-point     2 :       0.3333    0.0000    0.0000
  band No.  band energies     occupation
     61       2.3970      2.00000
     62       2.8192      2.00000
     63       4.5252      0.00000
     64       5.0874      0.00000
 k-point     3 :       0.0000    0.3333    0.0000
  band No.  band energies     occupation
     61       2.3163      2.00000
     62       2.5445      2.00000
     63       4.7657      0.00000
     64       4.8930      0.00000
 k-point     4 :       0.3333    0.3333    0.0000
  band No.  band energies     occupation
     61       2.2579      2.00000
     62       2.4180      2.00000
     63       4.6397      0.00000
     64       5.0660      0.00000
 k-point     5 :      -0.3333    0.3333    0.0000
  band No.  band energies     occupation
     61       2.2913      2.00000
     62       2.4001      2.00000
     63       4.7990      0.00000
     64       5.0031      0.00000
 k-point     6 :       0.0000    0.0000    0.3333
  band No.  band energies     occupation
     61       2.3074      2.00000
     62       2.8732      2.00000
     63       4.9366      0.00000
     64       4.9859      0.00000
 k-point     7 :       0.3333    0.0000    0.3333
  band No.  band energies     occupation
     61       2.3358      2.00000
     62       2.7050      2.00000
     63       4.8209      0.00000
     64       5.1187      0.00000
 k-point     8 :      -0.3333    0.0000    0.3333
  band No.  band energies     occupation
     61       2.2782      2.00000
     62       2.7118      2.00000
     63       4.5959      0.00000
     64       5.0970      0.00000
 k-point     9 :       0.0000    0.3333    0.3333
  band No.  band energies     occupation
     61       2.3158      2.00000
     62       2.5439      2.00000
     63       4.7658      0.00000
     64       4.8936      0.00000
 k-point    10 :       0.3333    0.3333    0.3333
  band No.  band energies     occupation
     61       2.2912      2.00000
     62       2.3995      2.00000
     63       4.7991      0.00000
     64       5.0025      0.00000
 k-point    11 :      -0.3333    0.3333    0.3333
  band No.  band energies     occupation
     61       2.2587      2.00000
     62       2.4169      2.00000
     63       4.6396      0.00000
     64       5.0660      0.00000
 k-point    12 :       0.0000   -0.3333    0.3333
  band No.  band energies     occupation
     61       2.2462      2.00000
     62       2.4908      2.00000
     63       4.6062      0.00000
     64       4.9525      0.00000
 k-point    13 :       0.3333   -0.3333    0.3333
  band No.  band energies     occupation
     61       2.2929      2.00000
     62       2.3611      2.00000
     63       4.7553      0.00000
     64       5.1424      0.00000
 k-point    14 :      -0.3333   -0.3333    0.3333
  band No.  band energies     occupation
     61       2.2936      2.00000
     62       2.3609      2.00000
     63       4.7560      0.00000
     64       5.1426      0.00000
 k-point    15 :       0.5000    0.0000    0.0000
  band No.  band energies     occupation
     61       2.4136      2.00000
     62       2.7802      2.00000
     63       4.3480      0.00000
     64       5.1446      0.00000
```

The valence top lies at Γ and the conduction bottom at (0.5, 0, 0), so the gap is 4.3480 − 2.9396 = 1.408 eV. Among these points the least direct gap is 1.568 eV, at (0.5, 0, 0). At the same settings the hybrid thus changes the gap by +0.425 eV. Those settings, with no rVV10, a lower cutoff and fewer points, take the gap from r²SCAN+rVV10's 0.971 to 0.983 eV, which no error bar here covers. Against the gap of the spectrum's own bands, HSE06's lies 1.4084 − 0.9711 = 0.4373 eV higher. Moving all their empty levels up by that puts their least direct gap at 1.115 + 0.437 = 1.55 eV.

For an error bar both were run again on a 2×2×2 mesh. First r²SCAN, then HSE06:

```
 k-point     1 :       0.0000    0.0000    0.0000
  band No.  band energies     occupation
     61       2.9972      2.00000
     62       3.2509      2.00000
     63       4.7265      0.00000
     64       4.9472      0.00000
 k-point     2 :       0.5000    0.0000    0.0000
  band No.  band energies     occupation
     61       2.8449      2.00000
     62       3.1076      2.00000
     63       4.2304      0.00000
     64       4.9267      0.00000
```

```
 k-point     1 :       0.0000    0.0000    0.0000
  band No.  band energies     occupation
     61       2.5515      2.00000
     62       2.9407      2.00000
     63       4.8814      0.00000
     64       5.1393      0.00000
 k-point     2 :       0.5000    0.0000    0.0000
  band No.  band energies     occupation
     61       2.4166      2.00000
     62       2.7809      2.00000
     63       4.3489      0.00000
     64       5.1469      0.00000
```

Here the gaps are 4.2304 − 3.2509 = 0.980 eV and 4.3489 − 2.9407 = 1.408 eV, so the hybrid's change is +0.429 eV. HSE06's gaps on the two meshes differ by |1.4084 − 1.4082| = 0.0002 eV.

Heavy atoms' orbitals make up part of the band edges, so r²SCAN was also run with spinors and spin–orbit coupling, self-consistently on a 2×2×2 mesh with the band edges' own points added. Without the coupling it gave edges that are already printed above. These are the edges with it, where each level holds one electron.

```
 k-point     1 :       0.0000    0.0000    0.0000
  band No.  band energies     occupation
    121       3.0614      1.00000
    122       3.0614      1.00000
    123       3.4253      1.00000
    124       3.4253      1.00000
    125       4.7639      0.00000
    126       4.7639      0.00000
    127       4.9760      0.00000
    128       4.9760      0.00000
 k-point     2 :       0.5000    0.0000    0.0000
  band No.  band energies     occupation
    121       2.9512      1.00000
    122       2.9512      1.00000
    123       3.2573      1.00000
    124       3.2573      1.00000
    125       4.2671      0.00000
    126       4.2671      0.00000
    127       4.9679      0.00000
    128       4.9679      0.00000
```

The gap goes from 4.2304 − 3.2509 = 0.980 eV to 4.2671 − 3.4253 = 0.842 eV, a change of -0.138 eV. Added to HSE06's gap, that gives 1.27 eV. The spectrum below leaves the coupling out.

#### Which transitions are allowed

A transition's oscillator strength along an axis is f = ΔE |r|² / (ħ²/2m), with r the dipole between its two states, read from VASP's file WAVEDER. It is added up over degenerate levels, for one spin. ħ²/2m is 3.810 eV Å². Here and below, physical constants are CODATA's. V1 is the highest filled band and C1 the lowest empty one. Here a transition counts as allowed if f reaches 0.05 along some axis, as forbidden if it stays under 0.001, and as weak in between. These are the lowest at the points of the further run, among those from at most the 11 highest filled bands to at most the 7 lowest empty ones, with r²SCAN+rVV10's own energies.

At (0.4, 0, 0):

| ΔE (eV) | From | To | r² along x, y, z (Å²) | f along x | f along y | f along z | Kind |
| --- | --- | --- | --- | --- | --- | --- | --- |
| 1.164 | V1 (I p 73% and Pd d 25%) | C1 (Pd d 36%, Ga s 34% and I p 25%) | 0.0000, 0.1932, 0.0000 | 0.0000 | 0.0590 | 0.0000 | allowed |
| 1.444 | V2 (I p 55% and Pd d 39%) | C1 (Pd d 36%, Ga s 34% and I p 25%) | 0.0548, 0.0000, 0.0618 | 0.0208 | 0.0000 | 0.0234 | weak |
| 1.518 | V3 (I p 78% and Pd d 21%) | C1 (Pd d 36%, Ga s 34% and I p 25%) | 0.0000, 0.1607, 0.0000 | 0.0000 | 0.0640 | 0.0000 | allowed |
| 1.751 | V4 (I p 49% and Pd d 48%) | C1 (Pd d 36%, Ga s 34% and I p 25%) | 0.0000, 0.7263, 0.0000 | 0.0000 | 0.3338 | 0.0000 | allowed |
| 1.791 | V1 (I p 73% and Pd d 25%) | C2 (Ga s 34%, I p 34% and Pd d 27%) | 0.0000, 0.4173, 0.0000 | 0.0000 | 0.1961 | 0.0000 | allowed |
| 1.845 | V5 (I p 52% and Pd d 45%) | C1 (Pd d 36%, Ga s 34% and I p 25%) | 0.0000, 0.3687, 0.0000 | 0.0000 | 0.1785 | 0.0000 | allowed |
| 1.956 | V6 (I p 50% and Pd d 43%) | C1 (Pd d 36%, Ga s 34% and I p 25%) | 0.1893, 0.0001, 0.0016 | 0.0972 | 0.0000 | 0.0008 | allowed |
| 2.070 | V2 (I p 55% and Pd d 39%) | C2 (Ga s 34%, I p 34% and Pd d 27%) | 0.6059, 0.0000, 0.6101 | 0.3293 | 0.0000 | 0.3315 | allowed |
| 2.089 | V7 (I p 89%) | C1 (Pd d 36%, Ga s 34% and I p 25%) | 0.0000, 0.0028, 0.0000 | 0.0000 | 0.0015 | 0.0000 | weak |
| 2.145 | V3 (I p 78% and Pd d 21%) | C2 (Ga s 34%, I p 34% and Pd d 27%) | 0.0000, 0.0174, 0.0000 | 0.0000 | 0.0098 | 0.0000 | weak |
| 2.270 | V8 (I p 84% and Pd d 14%) | C1 (Pd d 36%, Ga s 34% and I p 25%) | 0.0917, 0.0000, 0.0099 | 0.0546 | 0.0000 | 0.0059 | allowed |
| 2.345 | V9 (I p 71% and Pd d 28%) | C1 (Pd d 36%, Ga s 34% and I p 25%) | 0.1799, 0.0000, 0.0005 | 0.1107 | 0.0000 | 0.0003 | allowed |

At Γ:

| ΔE (eV) | From | To | r² along x, y, z (Å²) | f along x | f along y | f along z | Kind |
| --- | --- | --- | --- | --- | --- | --- | --- |
| 1.470 | V1 (I p 73% and Pd d 25%) | C1 (Pd d 36%, I p 33% and Ga s 24%) | 0.0000, 0.4407, 0.0001 | 0.0000 | 0.1701 | 0.0000 | allowed |
| 1.698 | V1 (I p 73% and Pd d 25%) | C2 (Ga s 36%, I p 34% and Pd d 27%) | 0.0000, 0.0145, 0.0000 | 0.0000 | 0.0065 | 0.0000 | weak |
| 1.723 | V2 (I p 58% and Pd d 40%) | C1 (Pd d 36%, I p 33% and Ga s 24%) | 1.4273, 0.0000, 2.1448 | 0.6454 | 0.0000 | 0.9698 | allowed |
| 1.951 | V2 (I p 58% and Pd d 40%) | C2 (Ga s 36%, I p 34% and Pd d 27%) | 0.0007, 0.0000, 0.0009 | 0.0004 | 0.0000 | 0.0005 | forbidden |
| 1.982 | V3 (I p 75% and Pd d 25%) | C1 (Pd d 36%, I p 33% and Ga s 24%) | 0.0000, 0.0150, 0.0000 | 0.0000 | 0.0078 | 0.0000 | weak |
| 2.157 | V4 (I p 60% and Pd d 38%) | C1 (Pd d 36%, I p 33% and Ga s 24%) | 0.0001, 0.0129, 0.0000 | 0.0000 | 0.0073 | 0.0000 | weak |
| 2.209 | V3 (I p 75% and Pd d 25%) | C2 (Ga s 36%, I p 34% and Pd d 27%) | 0.0000, 0.2005, 0.0000 | 0.0000 | 0.1163 | 0.0000 | allowed |
| 2.244 | V5 (I p 73%, Ga s 12% and Pd d 11%) | C1 (Pd d 36%, I p 33% and Ga s 24%) | 0.3096, 0.0000, 0.0530 | 0.1824 | 0.0000 | 0.0312 | allowed |
| 2.325 | V6 (I p 87% and Pd d 12%) | C1 (Pd d 36%, I p 33% and Ga s 24%) | 0.0000, 0.2457, 0.0000 | 0.0000 | 0.1499 | 0.0000 | allowed |
| 2.385 | V4 (I p 60% and Pd d 38%) | C2 (Ga s 36%, I p 34% and Pd d 27%) | 0.0000, 0.0002, 0.0000 | 0.0000 | 0.0001 | 0.0000 | forbidden |
| 2.472 | V5 (I p 73%, Ga s 12% and Pd d 11%) | C2 (Ga s 36%, I p 34% and Pd d 27%) | 0.0160, 0.0000, 0.0605 | 0.0104 | 0.0000 | 0.0392 | weak |
| 2.477 | V7 (Pd d 52% and I p 43%) | C1 (Pd d 36%, I p 33% and Ga s 24%) | 0.0000, 0.0119, 0.0000 | 0.0000 | 0.0077 | 0.0000 | weak |

At (0.5, 0, 0):

| ΔE (eV) | From | To | r² along x, y, z (Å²) | f along x | f along y | f along z | Kind |
| --- | --- | --- | --- | --- | --- | --- | --- |
| 1.115 | V1 (I p 72% and Pd d 25%) | C1 (Pd d 37%, Ga s 34% and I p 24%) | 0.0000, 0.1798, 0.0000 | 0.0000 | 0.0526 | 0.0000 | allowed |
| 1.378 | V2 (I p 56% and Pd d 39%) | C1 (Pd d 37%, Ga s 34% and I p 24%) | 0.0641, 0.0000, 0.0158 | 0.0232 | 0.0000 | 0.0057 | weak |
| 1.453 | V3 (I p 78% and Pd d 20%) | C1 (Pd d 37%, Ga s 34% and I p 24%) | 0.0000, 0.1685, 0.0000 | 0.0000 | 0.0643 | 0.0000 | allowed |
| 1.674 | V4 (I p 49% and Pd d 47%) | C1 (Pd d 37%, Ga s 34% and I p 24%) | 0.0000, 1.0348, 0.0000 | 0.0000 | 0.4546 | 0.0000 | allowed |
| 1.784 | V5 (I p 51% and Pd d 46%) | C1 (Pd d 37%, Ga s 34% and I p 24%) | 0.0000, 0.1065, 0.0000 | 0.0000 | 0.0499 | 0.0000 | weak |
| 1.820 | V1 (I p 72% and Pd d 25%) | C2 (Ga s 35%, I p 34% and Pd d 26%) | 0.0000, 0.4216, 0.0000 | 0.0000 | 0.2014 | 0.0000 | allowed |
| 1.932 | V6 (I p 49% and Pd d 44%) | C1 (Pd d 37%, Ga s 34% and I p 24%) | 0.2345, 0.0000, 0.0043 | 0.1189 | 0.0000 | 0.0022 | allowed |
| 2.058 | V7 (I p 89%) | C1 (Pd d 37%, Ga s 34% and I p 24%) | 0.0000, 0.0021, 0.0000 | 0.0000 | 0.0012 | 0.0000 | weak |
| 2.083 | V2 (I p 56% and Pd d 39%) | C2 (Ga s 35%, I p 34% and Pd d 26%) | 0.7695, 0.0000, 0.4293 | 0.4207 | 0.0000 | 0.2347 | allowed |
| 2.158 | V3 (I p 78% and Pd d 20%) | C2 (Ga s 35%, I p 34% and Pd d 26%) | 0.0000, 0.0188, 0.0000 | 0.0000 | 0.0106 | 0.0000 | weak |
| 2.187 | V8 (I p 83% and Pd d 14%) | C1 (Pd d 37%, Ga s 34% and I p 24%) | 0.1896, 0.0000, 0.0153 | 0.1088 | 0.0000 | 0.0088 | allowed |
| 2.281 | V9 (I p 66% and Pd d 32%) | C1 (Pd d 37%, Ga s 34% and I p 24%) | 0.2754, 0.0000, 0.0012 | 0.1648 | 0.0000 | 0.0007 | allowed |

The lowest transition, at (0.5, 0, 0), goes from I p 72% and Pd d 25% to Pd d 37%, Ga s 34% and I p 24%. It is allowed, with f = 0.053 along y.

#### The spectrum

These are rows of VASP's imaginary part, every 0.1 eV and then every 0.5, on the 5×6×5 mesh, from just under the gap, before any shift.

```
  frequency dependent IMAGINARY DIELECTRIC FUNCTION (independent particle, no local field effects) density-density
     E(ev)      X         Y         Z        XY        YZ        ZX
    0.900000    0.000000    0.000000    0.000000    0.000000    0.000000    0.000000
    1.000000    0.000000    0.000000    0.000000    0.000000    0.000000    0.000000
    1.100000    0.000000    0.000000    0.000000    0.000000    0.000000    0.000000
    1.200000    0.000070    0.017332    0.000456   -0.000029    0.000043    0.000088
    1.300000    0.000708    0.048543    0.002907    0.000030    0.000385    0.000449
    1.400000    0.004277    0.067227    0.008771   -0.000670   -0.000000    0.001704
    1.500000    0.087261    0.232620    0.100007   -0.010488   -0.004446    0.017651
    1.600000    0.887516    0.881730    0.621409   -0.021496    0.007675    0.334389
    1.700000    2.441033    3.398266    1.372350    0.003541   -0.003574    0.567265
    1.800000    3.694570   10.972851    2.622875   -0.205521    0.029870    0.466859
    1.900000    3.530308   11.694230    2.017322   -0.164574   -0.071476    0.273315
    2.000000    3.877691   11.535938    2.980648    0.223113    0.097109    0.964891
    2.100000    3.834888    9.193847    3.164669    0.133232    0.041008    0.862904
    2.200000    4.121497    6.833447    2.598212   -0.164007    0.061510   -0.486893
    2.300000    4.095678    4.426338    2.212958   -0.040754   -0.086872   -0.596468
    2.400000    5.163996    4.221653    3.286859    0.273288   -0.124414   -1.856907
    2.500000    4.301532    3.084270    2.559701   -0.049274    0.063285   -1.314203
    2.600000    4.113916    3.245743    2.336000   -0.026183    0.042822   -0.787333
    2.700000    2.947877    2.366524    1.858846   -0.049666   -0.013976   -0.354076
    2.800000    2.500805    1.756081    1.609415   -0.027422   -0.031450   -0.479938
    2.900000    2.758599    2.120185    2.323256   -0.007386   -0.044507   -0.554353
    3.000000    2.451401    2.106209    2.006091   -0.025789    0.030589   -0.545162
    3.100000    2.290474    2.375573    1.989834   -0.070631    0.038656   -0.582960
    3.200000    2.410065    3.083262    2.042510   -0.002770    0.051542   -0.562818
    3.300000    2.270712    3.847007    1.962296    0.048417    0.004719   -0.545905
    3.400000    1.885761    3.496401    2.068511    0.044456   -0.043392   -0.101899
    3.500000    1.787477    2.475266    1.889728    0.023486   -0.011036   -0.110261
    3.600000    1.491902    1.554023    1.624748    0.018937   -0.042651   -0.141735
    3.700000    1.697305    1.539076    1.810087    0.026887   -0.039726   -0.016977
    3.800000    2.376732    1.572422    2.628196   -0.044951    0.019641    0.544892
    3.900000    2.921225    1.875641    3.572391   -0.021596    0.000269    1.007954
    4.000000    4.194556    2.470091    6.073403    0.061459    0.070224    2.437511
    4.100000    5.024546    2.282758    6.297794    0.041549    0.004670    2.570112
    4.200000    4.684380    2.604158    4.349723    0.040694   -0.002121    1.783239
    4.300000    4.346388    3.388299    3.703551   -0.052584   -0.027515    1.211477
    4.400000    3.196202    4.350787    2.823295    0.030658    0.026364    0.695098
    4.500000    3.276092    5.501639    3.427071    0.010172   -0.022100    0.319571
    4.600000    3.999618    6.092493    3.100094   -0.109316    0.021399   -0.276293
    4.700000    5.476143    5.804414    4.025573    0.001847   -0.042226   -0.709726
    4.800000    6.800227    5.431830    5.080608    0.099587   -0.033431   -0.725909
    4.900000    5.552169    5.037693    4.905860    0.004895    0.029857   -0.107982
    5.000000    6.162516    5.784630    6.072963    0.017847    0.010788    0.168042
    5.100000    5.479538    5.514123    5.558450    0.046387    0.037864    0.463053
    5.200000    5.941759    5.835723    6.585158   -0.027822   -0.006926    0.349735
    5.300000    7.385987    5.831103    7.458689   -0.011790   -0.017279    0.348120
    5.400000    7.896664    5.754235    6.775624    0.042339   -0.052723    0.213866
    5.500000    7.245454    5.674141    5.498296   -0.061595    0.052347   -1.000056
    5.600000    7.392447    4.908744    5.212727    0.082912   -0.091781   -1.537187
    5.700000    6.716123    4.803706    5.436645    0.020861   -0.045943   -1.375276
    5.800000    5.843624    3.736073    5.514356   -0.032108    0.032037   -1.402625
    5.900000    5.076184    3.620206    5.203129    0.007680   -0.010435   -1.146130
    6.000000    5.547690    3.451781    5.223490   -0.002669   -0.004149   -0.698185
    6.100000    5.590460    3.489146    5.618830    0.042071   -0.028603   -0.950392
    6.200000    4.805160    3.681907    5.244297    0.031430    0.010206   -0.488755
    6.300000    4.591482    4.044412    5.275486   -0.037518   -0.000128    0.187014
    6.400000    4.849502    4.591781    5.682065   -0.037773    0.017029    0.408102
    6.500000    5.623548    4.627393    5.638750   -0.049072   -0.025670    0.558693
    6.600000    5.761712    4.943550    5.441447    0.030336    0.008604    0.528880
    6.700000    6.269097    5.680713    5.861745    0.005702   -0.025762    0.366138
    6.800000    6.461176    5.701485    5.643967   -0.005015    0.000909   -0.400907
    6.900000    6.376486    6.092495    6.003079    0.016616    0.008819   -0.211868
    7.000000    7.503039    6.336598    6.911334   -0.008421    0.017028   -0.131939
    7.100000    6.811239    5.868277    6.442722   -0.001472   -0.014097    0.096082
    7.200000    7.667703    6.326292    7.215634    0.008156   -0.010616    0.083106
    7.300000    7.542735    6.489580    7.178666    0.001180    0.018782   -0.115232
    7.400000    7.615552    7.169326    7.088496   -0.015329    0.050930   -0.249369
    7.500000    7.555216    7.478355    7.111456    0.032376   -0.087668   -0.400110
    7.600000    7.824568    7.609870    6.790982   -0.005745   -0.040994   -0.696033
    7.700000    7.625337    7.408529    6.512567   -0.005698    0.031566   -0.707951
    7.800000    7.788277    7.101286    6.567088   -0.009327    0.004446   -0.581711
    7.900000    7.073814    7.243749    6.484876   -0.004062    0.027211   -0.354478
    8.000000    6.044819    6.517442    6.468224   -0.002622    0.022308    0.366429
    8.100000    5.405671    5.905905    6.242520   -0.047391    0.023316    0.300608
    8.200000    5.221891    5.875822    5.909723   -0.001075   -0.049873   -0.038250
    8.300000    5.136547    5.927321    5.581662   -0.022554   -0.012835   -0.184159
    8.400000    4.676217    5.739504    5.157522    0.064104    0.035210   -0.286054
    8.500000    4.557800    5.721999    4.980057    0.044045   -0.037737   -0.091623
    8.600000    4.316562    5.828980    5.084783    0.030801   -0.051319   -0.064697
    8.700000    4.316767    6.118163    4.965771   -0.051373   -0.030640   -0.032964
    8.800000    4.216556    5.509959    5.038930   -0.027530    0.020312   -0.092323
    8.900000    4.317984    4.969122    4.827240    0.011369    0.043258   -0.331031
    9.000000    3.987820    4.417561    4.493130   -0.029054   -0.005362   -0.332953
    9.100000    3.848901    4.320826    4.340577   -0.008056    0.013479   -0.409807
    9.200000    3.457778    4.205873    3.973897   -0.011309    0.027950   -0.054931
    9.300000    3.369213    3.924588    3.959075    0.011189   -0.014859    0.016612
    9.400000    3.397601    3.978874    3.835178    0.010221   -0.071613    0.112450
    9.500000    3.224071    3.728307    3.619103    0.021103   -0.018658    0.238352
    9.600000    3.125609    3.236362    3.418781   -0.040881    0.018443    0.189168
    9.700000    3.080955    3.049429    3.159473   -0.014317    0.024501    0.211060
    9.800000    3.099054    3.152330    3.279270    0.003512   -0.012082    0.284805
    9.900000    3.125665    3.112111    3.366753   -0.004217    0.004843    0.375853
   10.000000    3.050078    2.991694    3.252411   -0.005787    0.057669    0.396804
   10.100000    2.884678    2.941352    3.123898    0.030244   -0.014682    0.389163
   10.200000    2.891936    2.858869    2.923869    0.016944   -0.005529    0.370391
   10.300000    2.596807    2.749207    2.744331    0.022942    0.025232    0.290021
   10.400000    2.530079    2.634776    2.608538   -0.018723    0.015551    0.284573
   10.500000    2.388074    2.365895    2.494536   -0.011259    0.008336    0.328154
   10.600000    2.487185    2.426965    2.786201    0.001522   -0.036445    0.426136
   10.700000    2.425680    2.298687    2.622297    0.010392   -0.024324    0.349030
   10.800000    2.258371    2.123818    2.428481    0.005419   -0.009319    0.230951
   10.900000    2.136742    2.159684    2.352461   -0.007328   -0.005878    0.205300
   11.000000    2.070481    2.141132    2.308876   -0.001024   -0.021107    0.256676
   11.100000    2.030806    2.035870    2.170893   -0.011960    0.036030    0.212885
   11.500000    1.950929    1.868971    1.927550   -0.005083   -0.004822    0.073588
   12.000000    1.587502    1.524995    1.643034   -0.012416    0.003853    0.053744
   12.500000    1.459928    1.374069    1.516354    0.002867   -0.008176    0.047362
   13.000000    1.272484    1.197666    1.356629   -0.001940   -0.008996   -0.064254
   13.500000    1.076973    1.104041    1.111205   -0.003035   -0.005370   -0.056901
   14.000000    1.029496    1.010681    0.989619    0.006546   -0.003738   -0.024853
   14.500000    0.891126    0.901413    0.898645   -0.001641   -0.001045    0.041191
   15.000000    0.759231    0.785881    0.731569   -0.006086   -0.001331    0.037558
   15.500000    0.683450    0.707440    0.659064    0.005298   -0.003581    0.017027
   16.000000    0.599556    0.627622    0.643845    0.002836   -0.007062    0.040306
   16.500000    0.558032    0.561685    0.583899    0.005558    0.001474    0.023665
   17.000000    0.498100    0.517627    0.523258    0.001108   -0.000188    0.009560
   17.500000    0.459834    0.482933    0.466184   -0.002003    0.001840   -0.006949
   18.000000    0.397529    0.416323    0.431854    0.001026   -0.004757   -0.010217
   18.500000    0.416535    0.450949    0.411315   -0.000066   -0.004230   -0.022614
   19.000000    0.369179    0.379890    0.380376   -0.002251    0.003119   -0.012272
   19.500000    0.343005    0.355441    0.331406    0.001648    0.000974   -0.012092
   20.000000    0.328686    0.346298    0.328501    0.002393   -0.002162   -0.010063
   20.500000    0.290511    0.281649    0.287886    0.000438    0.002807   -0.020375
   21.000000    0.266473    0.285691    0.275523   -0.003037    0.001858   -0.011010
   21.500000    0.256571    0.257598    0.253317    0.000961    0.000822   -0.009951
   22.000000    0.234273    0.244073    0.231149    0.001983   -0.000665   -0.009067
   22.500000    0.215944    0.217700    0.216759   -0.001498    0.000264   -0.002996
   23.000000    0.202123    0.206315    0.210754    0.002101    0.001694   -0.009836
   23.500000    0.183522    0.197622    0.183206   -0.001374   -0.001597   -0.002197
   24.000000    0.171455    0.176551    0.172491   -0.001664    0.000042   -0.006541
   24.500000    0.161033    0.162400    0.164712   -0.000364   -0.000318   -0.001117
```

Every transition under 30 eV was moved up by the 0.437 eV that brings the gap to HSE06's, with its dipole kept, and ε₁ was found again. That takes the mean static permittivity from 6.63 to 6.10, with principal values from 5.59 to 6.63.

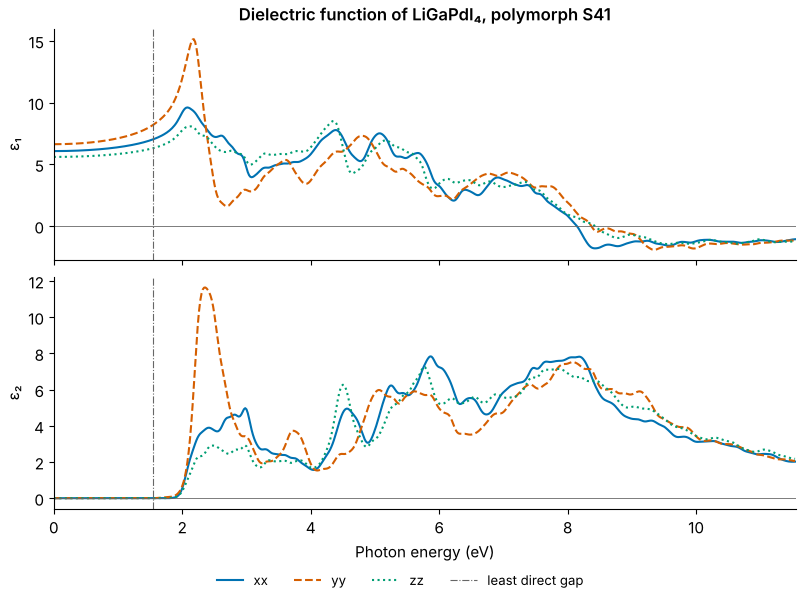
The real (top) and imaginary (bottom) diagonal parts of the dielectric tensor from independent transitions in r²SCAN+rVV10, moved up by 0.44 eV to HSE06's gap, smoothed by 0.05 eV.

The table gives the tensor that results, in the axes above, each value as a mean over 0.02 eV. The complex index is n + ik = √ε, the absorption coefficient is α = 4πk/λ, and the reflectance face on is |(√ε − 1)/(√ε + 1)|². In the table n, k and α are those of the mean of the tensor's diagonal, and R is the mean over its three principal polarisations.

| Energy (eV) | ε₁ xx | ε₁ yy | ε₁ zz | ε₁ xy | ε₁ xz | ε₁ yz | ε₂ xx | ε₂ yy | ε₂ zz | ε₂ xy | ε₂ xz | ε₂ yz | n | k | α (1/µm) | R (%) |
| --- | --- | --- | --- | --- | --- | --- | --- | --- | --- | --- | --- | --- | --- | --- | --- | --- |
| 0.0 | 6.07 | 6.63 | 5.60 | 0.00 | -0.03 | 0.00 | 0.00 | 0.00 | 0.00 | 0.00 | 0.00 | 0.00 | 2.469 | 0.000 | 0.00 | 17.9 |
| 0.5 | 6.14 | 6.73 | 5.65 | 0.00 | -0.02 | 0.00 | 0.00 | 0.00 | 0.00 | 0.00 | 0.00 | 0.00 | 2.485 | 0.000 | 0.00 | 18.1 |
| 0.6 | 6.17 | 6.78 | 5.67 | 0.00 | -0.02 | 0.00 | 0.00 | 0.00 | 0.00 | 0.00 | 0.00 | 0.00 | 2.492 | 0.000 | 0.00 | 18.2 |
| 0.7 | 6.21 | 6.84 | 5.70 | 0.00 | -0.02 | 0.00 | 0.00 | 0.00 | 0.00 | 0.00 | 0.00 | 0.00 | 2.500 | 0.000 | 0.00 | 18.3 |
| 0.8 | 6.26 | 6.91 | 5.74 | 0.00 | -0.02 | 0.00 | 0.00 | 0.00 | 0.00 | 0.00 | 0.00 | 0.00 | 2.511 | 0.000 | 0.00 | 18.5 |
| 0.9 | 6.31 | 7.00 | 5.78 | 0.00 | -0.02 | 0.00 | 0.00 | 0.00 | 0.00 | 0.00 | 0.00 | 0.00 | 2.523 | 0.000 | 0.00 | 18.6 |
| 1.0 | 6.38 | 7.10 | 5.83 | 0.00 | -0.02 | 0.00 | 0.00 | 0.00 | 0.00 | 0.00 | 0.00 | 0.00 | 2.537 | 0.000 | 0.00 | 18.8 |
| 1.1 | 6.45 | 7.23 | 5.89 | 0.00 | -0.02 | 0.00 | 0.00 | 0.00 | 0.00 | 0.00 | 0.00 | 0.00 | 2.554 | 0.000 | 0.00 | 19.1 |
| 1.2 | 6.54 | 7.37 | 5.96 | 0.00 | -0.02 | 0.00 | 0.00 | 0.00 | 0.00 | 0.00 | 0.00 | 0.00 | 2.574 | 0.000 | 0.00 | 19.3 |
| 1.3 | 6.65 | 7.55 | 6.04 | 0.00 | -0.01 | 0.00 | 0.00 | 0.00 | 0.00 | 0.00 | 0.00 | 0.00 | 2.597 | 0.000 | 0.00 | 19.7 |
| 1.4 | 6.78 | 7.76 | 6.13 | 0.00 | -0.01 | 0.00 | 0.00 | 0.00 | 0.00 | 0.00 | 0.00 | 0.00 | 2.625 | 0.000 | 0.00 | 20.0 |
| 1.5 | 6.93 | 8.03 | 6.24 | -0.01 | 0.00 | 0.00 | 0.00 | 0.00 | 0.00 | 0.00 | 0.00 | 0.00 | 2.659 | 0.000 | 0.00 | 20.5 |
| 1.6 | 7.12 | 8.38 | 6.38 | -0.01 | 0.01 | 0.00 | 0.00 | 0.00 | 0.00 | 0.00 | 0.00 | 0.00 | 2.701 | 0.000 | 0.00 | 21.0 |
| 1.7 | 7.37 | 8.82 | 6.56 | -0.01 | 0.03 | 0.00 | 0.00 | 0.04 | 0.00 | 0.00 | 0.00 | 0.00 | 2.753 | 0.002 | 0.04 | 21.7 |
| 1.8 | 7.70 | 9.40 | 6.80 | -0.01 | 0.06 | 0.00 | 0.00 | 0.06 | 0.01 | 0.00 | 0.00 | 0.00 | 2.822 | 0.004 | 0.07 | 22.6 |
| 1.9 | 8.24 | 10.34 | 7.18 | -0.02 | 0.13 | 0.01 | 0.03 | 0.12 | 0.04 | -0.01 | 0.01 | 0.00 | 2.930 | 0.011 | 0.21 | 23.9 |
| 2.0 | 9.27 | 11.85 | 7.81 | -0.03 | 0.37 | 0.02 | 0.31 | 0.52 | 0.26 | -0.01 | 0.09 | 0.00 | 3.106 | 0.059 | 1.19 | 26.1 |
| 2.1 | 9.71 | 14.17 | 8.05 | -0.04 | 0.13 | -0.01 | 2.03 | 2.20 | 1.19 | 0.00 | 0.62 | 0.04 | 3.274 | 0.276 | 5.87 | 28.1 |
| 2.2 | 9.43 | 16.23 | 8.09 | -0.09 | -0.19 | 0.04 | 2.95 | 7.21 | 2.14 | -0.21 | 0.57 | 0.01 | 3.407 | 0.602 | 13.42 | 30.1 |
| 2.3 | 8.26 | 10.76 | 7.11 | 0.14 | -0.20 | -0.03 | 3.61 | 11.83 | 2.20 | -0.23 | 0.17 | -0.06 | 3.100 | 0.949 | 22.11 | 29.3 |
| 2.4 | 7.67 | 6.65 | 7.17 | 0.24 | -0.32 | 0.08 | 4.09 | 11.35 | 3.02 | 0.16 | 1.14 | 0.03 | 2.882 | 1.068 | 25.98 | 29.3 |
| 2.5 | 7.19 | 2.98 | 6.55 | -0.06 | -0.96 | 0.00 | 3.63 | 10.47 | 2.82 | 0.15 | 0.64 | 0.10 | 2.599 | 1.086 | 27.51 | 28.3 |
| 2.6 | 7.56 | 2.11 | 6.15 | -0.10 | -1.83 | -0.07 | 3.57 | 7.32 | 2.63 | -0.02 | 0.01 | 0.11 | 2.471 | 0.912 | 24.04 | 25.8 |
| 2.7 | 6.54 | 1.17 | 5.87 | 0.07 | -1.11 | -0.09 | 4.81 | 5.85 | 2.46 | -0.04 | -0.75 | -0.08 | 2.326 | 0.940 | 25.72 | 24.7 |
| 2.8 | 6.52 | 2.34 | 6.30 | 0.09 | -1.24 | 0.04 | 4.95 | 4.47 | 2.79 | 0.13 | -1.36 | -0.11 | 2.402 | 0.847 | 24.04 | 22.7 |
| 2.9 | 5.75 | 2.51 | 5.81 | -0.23 | -0.23 | 0.11 | 4.03 | 3.35 | 2.40 | 0.09 | -1.37 | 0.05 | 2.280 | 0.715 | 21.01 | 19.9 |
| 3.0 | 4.25 | 2.94 | 4.98 | -0.01 | 0.70 | 0.04 | 6.11 | 3.75 | 3.59 | -0.02 | -1.81 | 0.02 | 2.247 | 0.997 | 30.32 | 22.6 |
| 3.1 | 4.03 | 2.83 | 5.10 | -0.04 | 0.58 | -0.05 | 3.36 | 2.79 | 1.93 | 0.01 | -0.54 | 0.07 | 2.098 | 0.643 | 20.19 | 16.9 |
| 3.2 | 4.31 | 3.30 | 5.47 | -0.02 | 0.19 | -0.04 | 2.63 | 1.81 | 1.53 | 0.00 | -0.35 | -0.05 | 2.139 | 0.465 | 15.09 | 15.2 |
| 3.3 | 4.83 | 4.25 | 6.06 | -0.03 | 0.25 | 0.01 | 2.89 | 2.14 | 2.04 | 0.00 | -0.56 | -0.07 | 2.304 | 0.511 | 17.10 | 17.7 |
| 3.4 | 4.87 | 4.61 | 5.68 | -0.02 | 0.24 | 0.06 | 2.33 | 1.93 | 1.94 | -0.02 | -0.43 | 0.02 | 2.293 | 0.450 | 15.52 | 17.1 |
| 3.5 | 4.90 | 4.95 | 5.77 | -0.01 | 0.35 | 0.02 | 2.42 | 2.35 | 2.01 | -0.06 | -0.58 | 0.02 | 2.333 | 0.484 | 17.17 | 17.9 |
| 3.6 | 5.13 | 5.42 | 5.81 | 0.06 | 0.53 | 0.02 | 2.55 | 2.85 | 2.20 | -0.01 | -0.57 | 0.03 | 2.394 | 0.529 | 19.31 | 19.0 |
| 3.7 | 5.26 | 4.79 | 5.97 | 0.04 | 0.64 | -0.03 | 2.11 | 3.97 | 1.84 | 0.02 | -0.50 | 0.05 | 2.377 | 0.555 | 20.81 | 19.4 |
| 3.8 | 5.05 | 4.20 | 6.07 | 0.07 | 0.99 | -0.05 | 2.22 | 3.79 | 2.17 | -0.03 | -0.26 | -0.03 | 2.334 | 0.584 | 22.50 | 19.0 |
| 3.9 | 5.41 | 3.32 | 5.94 | -0.01 | 0.77 | -0.03 | 1.86 | 2.85 | 2.04 | 0.02 | -0.09 | 0.01 | 2.267 | 0.496 | 19.62 | 17.4 |
| 4.0 | 5.76 | 3.61 | 6.34 | -0.01 | 0.85 | -0.02 | 1.53 | 1.76 | 1.57 | 0.01 | -0.20 | -0.03 | 2.315 | 0.350 | 14.19 | 16.6 |
| 4.1 | 6.53 | 4.57 | 7.03 | -0.01 | 1.10 | 0.00 | 1.55 | 1.44 | 1.74 | 0.02 | -0.05 | -0.02 | 2.479 | 0.318 | 13.21 | 18.5 |
| 4.2 | 7.20 | 5.01 | 7.90 | -0.05 | 1.54 | 0.04 | 2.17 | 1.68 | 2.25 | -0.01 | 0.25 | 0.00 | 2.618 | 0.388 | 16.52 | 20.5 |
| 4.3 | 7.55 | 5.66 | 8.35 | 0.01 | 1.68 | -0.01 | 2.58 | 1.64 | 3.04 | -0.05 | 0.64 | 0.00 | 2.717 | 0.445 | 19.41 | 22.0 |
| 4.4 | 8.01 | 6.23 | 8.80 | 0.06 | 1.72 | 0.06 | 3.63 | 2.26 | 5.10 | 0.03 | 1.99 | 0.02 | 2.845 | 0.644 | 28.71 | 24.5 |
| 4.5 | 7.26 | 5.85 | 6.37 | 0.04 | 0.22 | -0.03 | 4.93 | 2.43 | 6.72 | -0.02 | 2.93 | 0.00 | 2.693 | 0.872 | 39.75 | 25.2 |
| 4.6 | 5.94 | 6.44 | 4.11 | 0.01 | -0.83 | 0.03 | 5.03 | 2.61 | 5.52 | 0.05 | 1.97 | -0.02 | 2.503 | 0.877 | 40.88 | 24.3 |
| 4.7 | 5.56 | 7.15 | 4.61 | -0.04 | -1.22 | -0.02 | 4.56 | 2.91 | 3.87 | -0.06 | 1.45 | 0.01 | 2.517 | 0.752 | 35.80 | 23.3 |
| 4.8 | 5.11 | 7.33 | 4.75 | 0.03 | -1.39 | 0.00 | 3.56 | 4.02 | 3.05 | 0.01 | 0.80 | 0.03 | 2.497 | 0.710 | 34.55 | 22.1 |
| 4.9 | 6.40 | 7.18 | 6.04 | -0.03 | -1.33 | -0.03 | 2.76 | 5.19 | 2.62 | 0.00 | 0.39 | -0.02 | 2.643 | 0.666 | 33.10 | 23.0 |
| 5.0 | 7.35 | 6.33 | 6.14 | -0.04 | -1.44 | 0.00 | 3.79 | 5.88 | 3.21 | -0.06 | -0.03 | 0.02 | 2.691 | 0.798 | 40.43 | 24.6 |
| 5.1 | 7.66 | 5.15 | 6.92 | 0.09 | -1.06 | -0.02 | 5.12 | 6.06 | 3.79 | -0.03 | -0.54 | 0.01 | 2.723 | 0.916 | 47.36 | 26.2 |
| 5.2 | 7.27 | 4.92 | 7.15 | 0.07 | -0.55 | -0.01 | 6.14 | 5.61 | 4.69 | 0.14 | -0.52 | -0.05 | 2.730 | 1.003 | 52.89 | 26.9 |
| 5.3 | 5.64 | 4.30 | 6.41 | -0.02 | -0.11 | 0.04 | 6.30 | 5.85 | 5.38 | -0.06 | -0.19 | -0.03 | 2.592 | 1.127 | 60.56 | 27.0 |
| 5.4 | 5.87 | 4.80 | 6.51 | 0.04 | -0.08 | -0.02 | 5.79 | 4.96 | 5.47 | 0.02 | 0.05 | 0.06 | 2.608 | 1.037 | 56.73 | 26.0 |
| 5.5 | 5.29 | 4.29 | 5.76 | 0.04 | -0.06 | 0.01 | 5.55 | 5.71 | 5.74 | 0.04 | 0.15 | 0.04 | 2.525 | 1.122 | 62.53 | 26.3 |
| 5.6 | 5.85 | 4.08 | 5.98 | -0.03 | -0.53 | -0.04 | 6.10 | 6.19 | 6.68 | 0.01 | 0.42 | 0.02 | 2.604 | 1.215 | 68.95 | 28.2 |
| 5.7 | 6.18 | 3.64 | 5.50 | 0.00 | -0.84 | -0.01 | 6.82 | 5.85 | 6.51 | -0.02 | 0.28 | 0.00 | 2.578 | 1.240 | 71.65 | 28.3 |
| 5.8 | 5.34 | 3.35 | 3.50 | 0.06 | -1.30 | -0.03 | 7.49 | 5.49 | 7.20 | -0.04 | 0.14 | 0.00 | 2.441 | 1.378 | 81.00 | 29.2 |
| 5.9 | 3.60 | 2.47 | 2.89 | -0.02 | -1.85 | 0.04 | 8.15 | 5.72 | 6.04 | 0.02 | -0.53 | -0.01 | 2.265 | 1.465 | 87.58 | 29.6 |
| 6.0 | 3.53 | 2.57 | 3.66 | 0.07 | -1.17 | -0.03 | 7.25 | 4.83 | 5.19 | 0.02 | -1.47 | -0.01 | 2.221 | 1.296 | 78.81 | 25.9 |
| 6.1 | 2.50 | 2.59 | 3.90 | -0.02 | -0.42 | 0.03 | 7.00 | 4.61 | 5.25 | 0.03 | -1.42 | 0.00 | 2.164 | 1.299 | 80.31 | 25.6 |
| 6.2 | 1.96 | 1.85 | 3.68 | -0.02 | -0.09 | 0.04 | 6.38 | 4.47 | 5.83 | -0.06 | -1.51 | 0.02 | 2.072 | 1.341 | 84.27 | 25.9 |
| 6.3 | 2.38 | 2.76 | 3.54 | 0.01 | 0.40 | -0.02 | 4.81 | 3.41 | 5.07 | -0.01 | -1.18 | 0.03 | 2.022 | 1.095 | 69.93 | 21.6 |
| 6.4 | 3.02 | 3.04 | 3.67 | 0.00 | 0.54 | 0.00 | 5.46 | 3.58 | 5.26 | -0.02 | -0.76 | -0.02 | 2.122 | 1.123 | 72.83 | 22.9 |
| 6.5 | 2.80 | 3.43 | 3.73 | 0.02 | 0.39 | -0.01 | 5.47 | 3.46 | 5.55 | 0.01 | -0.84 | -0.01 | 2.142 | 1.127 | 74.22 | 23.1 |
| 6.6 | 2.30 | 3.83 | 3.15 | -0.02 | 0.95 | 0.02 | 5.29 | 3.65 | 5.60 | 0.04 | -0.70 | 0.00 | 2.103 | 1.152 | 77.07 | 23.8 |
| 6.7 | 2.92 | 4.12 | 3.47 | -0.08 | 1.13 | 0.00 | 4.54 | 4.05 | 5.18 | -0.01 | -0.18 | 0.02 | 2.154 | 1.066 | 72.36 | 22.8 |
| 6.8 | 3.52 | 4.22 | 3.63 | 0.00 | 0.70 | -0.01 | 4.64 | 4.56 | 5.54 | -0.03 | 0.36 | 0.04 | 2.235 | 1.099 | 75.74 | 23.5 |
| 6.9 | 3.97 | 3.97 | 3.15 | 0.02 | 0.39 | -0.06 | 5.26 | 4.77 | 5.66 | -0.03 | 0.43 | 0.01 | 2.248 | 1.164 | 81.40 | 24.5 |
| 7.0 | 3.66 | 4.25 | 3.09 | 0.03 | 0.02 | 0.00 | 5.99 | 4.62 | 5.62 | 0.01 | 0.44 | 0.01 | 2.258 | 1.198 | 84.96 | 25.1 |
| 7.1 | 3.51 | 4.36 | 3.37 | -0.01 | -0.27 | -0.02 | 6.49 | 5.19 | 5.61 | -0.02 | 0.12 | -0.01 | 2.304 | 1.250 | 89.98 | 26.2 |
| 7.2 | 3.41 | 4.19 | 3.44 | 0.01 | -0.47 | 0.01 | 6.35 | 5.65 | 5.60 | 0.00 | -0.30 | 0.00 | 2.303 | 1.274 | 92.96 | 26.5 |
| 7.3 | 3.18 | 3.92 | 3.49 | 0.00 | 0.01 | 0.02 | 6.41 | 6.12 | 5.92 | 0.02 | -0.35 | -0.05 | 2.304 | 1.334 | 98.73 | 27.4 |
| 7.4 | 3.51 | 3.48 | 3.47 | 0.01 | 0.05 | 0.02 | 6.79 | 6.39 | 6.67 | -0.05 | -0.26 | 0.02 | 2.341 | 1.413 | 105.98 | 28.8 |
| 7.5 | 2.27 | 2.94 | 2.72 | 0.01 | 0.19 | -0.03 | 7.02 | 6.03 | 6.46 | 0.02 | 0.08 | 0.00 | 2.198 | 1.480 | 112.47 | 29.2 |
| 7.6 | 2.66 | 3.33 | 2.89 | 0.01 | -0.05 | 0.01 | 7.49 | 6.20 | 7.18 | -0.01 | 0.02 | -0.02 | 2.294 | 1.517 | 116.83 | 30.2 |
| 7.7 | 1.85 | 3.15 | 2.19 | -0.04 | -0.29 | 0.02 | 7.39 | 6.23 | 6.92 | 0.03 | 0.05 | 0.01 | 2.197 | 1.558 | 121.57 | 30.6 |
| 7.8 | 1.61 | 3.06 | 1.78 | -0.01 | -0.19 | -0.01 | 7.53 | 7.00 | 7.05 | -0.04 | -0.31 | 0.01 | 2.198 | 1.638 | 129.46 | 32.0 |
| 7.9 | 1.13 | 2.53 | 1.33 | 0.04 | -0.25 | -0.07 | 7.60 | 7.45 | 7.26 | -0.01 | -0.33 | -0.04 | 2.155 | 1.726 | 138.19 | 33.5 |
| 8.0 | 0.86 | 1.93 | 0.92 | -0.01 | -0.10 | 0.05 | 7.74 | 7.28 | 6.86 | -0.01 | -0.81 | -0.07 | 2.078 | 1.755 | 142.34 | 33.8 |
| 8.1 | 0.13 | 1.21 | 0.65 | 0.01 | 0.12 | 0.09 | 7.70 | 7.52 | 6.61 | -0.02 | -0.65 | -0.01 | 1.996 | 1.823 | 149.64 | 35.0 |
| 8.2 | -0.48 | 0.65 | 0.53 | 0.03 | 0.47 | 0.01 | 7.97 | 7.36 | 6.86 | 0.03 | -0.55 | 0.10 | 1.954 | 1.893 | 157.37 | 36.4 |
| 8.3 | -1.36 | 0.58 | 0.34 | -0.02 | 0.65 | 0.03 | 7.45 | 7.16 | 6.36 | 0.07 | -0.42 | 0.01 | 1.850 | 1.889 | 158.92 | 36.7 |
| 8.4 | -1.89 | -0.37 | 0.14 | -0.03 | 0.87 | -0.01 | 6.34 | 7.16 | 6.50 | 0.00 | 0.05 | 0.00 | 1.732 | 1.925 | 163.90 | 38.5 |
| 8.5 | -1.87 | -0.45 | -0.46 | -0.01 | 0.26 | 0.00 | 5.66 | 5.95 | 6.42 | -0.05 | 0.30 | 0.05 | 1.605 | 1.872 | 161.27 | 38.0 |
| 8.6 | -1.49 | -0.19 | -0.58 | 0.00 | 0.01 | -0.03 | 5.47 | 6.01 | 6.14 | 0.02 | 0.22 | 0.02 | 1.608 | 1.827 | 159.21 | 36.8 |
| 8.7 | -1.56 | -0.38 | -0.95 | 0.00 | 0.00 | 0.01 | 5.30 | 6.19 | 5.81 | -0.01 | -0.04 | 0.00 | 1.562 | 1.846 | 162.75 | 37.6 |
| 8.8 | -1.71 | -0.43 | -1.01 | 0.09 | 0.05 | -0.02 | 4.76 | 5.67 | 5.22 | -0.02 | -0.29 | 0.02 | 1.462 | 1.785 | 159.18 | 37.1 |
| 8.9 | -1.43 | -0.61 | -0.86 | 0.02 | 0.24 | -0.07 | 4.43 | 5.86 | 4.92 | 0.09 | -0.08 | 0.00 | 1.449 | 1.750 | 157.90 | 36.3 |
| 9.0 | -1.30 | -0.54 | -0.65 | -0.05 | 0.22 | -0.03 | 4.36 | 5.68 | 5.15 | 0.05 | -0.09 | -0.03 | 1.466 | 1.726 | 157.46 | 35.6 |
| 9.1 | -1.23 | -0.78 | -0.80 | -0.05 | 0.16 | 0.04 | 4.43 | 5.86 | 5.03 | -0.04 | -0.01 | -0.04 | 1.459 | 1.751 | 161.49 | 36.1 |
| 9.2 | -1.21 | -1.59 | -0.83 | 0.01 | 0.10 | 0.03 | 4.19 | 5.73 | 4.95 | -0.03 | -0.08 | 0.03 | 1.395 | 1.777 | 165.71 | 37.2 |
| 9.3 | -1.20 | -1.86 | -1.09 | 0.01 | 0.02 | 0.03 | 4.35 | 5.29 | 4.86 | 0.04 | -0.18 | 0.03 | 1.350 | 1.791 | 168.78 | 38.0 |
| 9.4 | -1.49 | -1.86 | -1.37 | -0.02 | 0.22 | -0.04 | 4.10 | 4.48 | 4.73 | -0.03 | -0.40 | 0.00 | 1.252 | 1.772 | 168.87 | 39.0 |
| 9.5 | -1.55 | -1.69 | -1.42 | 0.01 | 0.34 | 0.02 | 4.02 | 4.42 | 4.42 | 0.00 | -0.40 | 0.00 | 1.226 | 1.748 | 168.36 | 38.7 |
| 9.6 | -1.63 | -1.63 | -1.50 | 0.00 | 0.60 | -0.02 | 3.64 | 4.11 | 4.05 | 0.01 | -0.16 | 0.06 | 1.152 | 1.707 | 166.11 | 38.9 |
| 9.7 | -1.37 | -1.64 | -1.33 | 0.02 | 0.52 | -0.04 | 3.32 | 3.90 | 3.90 | 0.00 | 0.00 | -0.02 | 1.125 | 1.647 | 161.92 | 37.8 |
| 9.8 | -1.27 | -1.53 | -1.37 | 0.01 | 0.50 | -0.04 | 3.44 | 3.91 | 3.81 | 0.02 | 0.05 | -0.04 | 1.136 | 1.636 | 162.52 | 37.3 |
| 9.9 | -1.39 | -1.78 | -1.48 | -0.01 | 0.48 | 0.04 | 3.33 | 3.84 | 3.63 | 0.01 | 0.14 | -0.05 | 1.089 | 1.654 | 165.93 | 38.7 |
| 10.0 | -1.17 | -1.83 | -1.31 | -0.05 | 0.37 | 0.04 | 3.07 | 3.37 | 3.41 | 0.00 | 0.20 | 0.01 | 1.035 | 1.584 | 160.57 | 37.9 |
| 10.1 | -1.14 | -1.58 | -1.33 | 0.01 | 0.41 | 0.01 | 3.16 | 3.19 | 3.31 | -0.01 | 0.16 | 0.01 | 1.034 | 1.556 | 159.26 | 37.1 |
| 10.2 | -1.14 | -1.43 | -1.10 | 0.02 | 0.40 | -0.01 | 3.19 | 3.26 | 3.34 | -0.02 | 0.27 | 0.00 | 1.064 | 1.534 | 158.59 | 36.0 |
| 10.3 | -1.17 | -1.47 | -1.13 | -0.01 | 0.34 | 0.03 | 3.23 | 3.17 | 3.41 | 0.00 | 0.42 | -0.03 | 1.060 | 1.543 | 161.06 | 36.5 |
| 10.4 | -1.21 | -1.38 | -1.25 | 0.02 | 0.27 | 0.03 | 2.97 | 2.98 | 3.22 | -0.03 | 0.36 | 0.05 | 1.008 | 1.516 | 159.79 | 36.7 |
| 10.5 | -1.28 | -1.36 | -1.29 | 0.03 | 0.19 | -0.04 | 2.88 | 3.01 | 3.10 | 0.00 | 0.38 | 0.02 | 0.990 | 1.513 | 160.98 | 36.9 |
| 10.6 | -1.24 | -1.47 | -1.46 | 0.02 | 0.09 | 0.00 | 2.85 | 3.00 | 3.07 | 0.00 | 0.38 | -0.04 | 0.973 | 1.528 | 164.21 | 37.7 |
| 10.7 | -1.40 | -1.49 | -1.36 | 0.01 | 0.07 | 0.02 | 2.75 | 2.83 | 2.78 | 0.02 | 0.29 | 0.00 | 0.925 | 1.508 | 163.53 | 38.3 |
| 10.8 | -1.25 | -1.44 | -1.27 | -0.03 | 0.09 | 0.00 | 2.56 | 2.62 | 2.65 | 0.01 | 0.30 | 0.02 | 0.895 | 1.457 | 159.47 | 37.5 |
| 10.9 | -1.30 | -1.54 | -1.23 | 0.01 | 0.10 | -0.01 | 2.45 | 2.48 | 2.52 | -0.02 | 0.32 | 0.02 | 0.858 | 1.448 | 159.92 | 38.4 |
| 11.0 | -1.11 | -1.32 | -1.01 | 0.01 | 0.05 | -0.04 | 2.43 | 2.41 | 2.66 | 0.01 | 0.42 | 0.00 | 0.895 | 1.396 | 155.61 | 35.8 |
| 11.1 | -1.19 | -1.36 | -1.24 | -0.01 | -0.09 | -0.01 | 2.44 | 2.30 | 2.65 | 0.04 | 0.36 | -0.04 | 0.867 | 1.419 | 159.64 | 37.1 |
| 11.2 | -1.31 | -1.33 | -1.36 | -0.01 | -0.16 | 0.02 | 2.46 | 2.20 | 2.58 | -0.01 | 0.29 | -0.03 | 0.844 | 1.431 | 162.41 | 38.1 |
| 11.3 | -1.28 | -1.16 | -1.26 | -0.01 | -0.11 | 0.01 | 2.16 | 2.13 | 2.35 | 0.01 | 0.21 | -0.01 | 0.806 | 1.373 | 157.19 | 37.3 |
| 11.4 | -1.17 | -1.17 | -1.26 | 0.00 | -0.07 | 0.01 | 2.03 | 2.15 | 2.30 | -0.01 | 0.17 | -0.01 | 0.798 | 1.355 | 156.58 | 37.1 |
| 11.5 | -1.05 | -1.16 | -1.21 | 0.00 | -0.09 | 0.04 | 2.00 | 2.07 | 2.16 | -0.02 | 0.21 | 0.01 | 0.784 | 1.324 | 154.32 | 36.5 |
| 12.0 | -1.08 | -1.07 | -1.02 | 0.00 | -0.12 | -0.02 | 1.76 | 1.73 | 1.82 | 0.00 | 0.05 | 0.01 | 0.708 | 1.249 | 151.85 | 36.7 |
| 12.5 | -0.87 | -0.86 | -0.81 | 0.01 | -0.10 | 0.00 | 1.54 | 1.56 | 1.69 | -0.02 | 0.07 | 0.00 | 0.694 | 1.153 | 146.11 | 33.9 |
| 13.0 | -0.85 | -0.81 | -0.84 | 0.00 | -0.13 | 0.01 | 1.42 | 1.32 | 1.55 | 0.00 | 0.02 | 0.00 | 0.641 | 1.115 | 146.90 | 34.9 |
| 13.5 | -0.73 | -0.64 | -0.83 | 0.00 | -0.04 | 0.00 | 1.20 | 1.20 | 1.24 | 0.00 | -0.04 | 0.01 | 0.585 | 1.037 | 141.89 | 34.8 |
| 14.0 | -0.61 | -0.56 | -0.70 | 0.00 | -0.02 | 0.00 | 1.07 | 1.12 | 1.09 | -0.01 | -0.06 | -0.01 | 0.563 | 0.970 | 137.65 | 33.5 |
| 14.5 | -0.56 | -0.51 | -0.53 | 0.00 | 0.05 | -0.01 | 0.98 | 1.00 | 0.99 | 0.00 | -0.01 | -0.01 | 0.544 | 0.911 | 133.81 | 32.3 |
| 15.0 | -0.43 | -0.42 | -0.50 | 0.01 | 0.03 | 0.01 | 0.90 | 0.91 | 0.87 | 0.00 | 0.06 | 0.00 | 0.523 | 0.851 | 129.43 | 31.4 |
| 15.5 | -0.38 | -0.35 | -0.38 | 0.00 | -0.01 | 0.00 | 0.72 | 0.76 | 0.69 | -0.01 | 0.04 | 0.00 | 0.470 | 0.769 | 120.81 | 31.8 |
| 16.0 | -0.28 | -0.29 | -0.21 | -0.01 | 0.00 | 0.00 | 0.70 | 0.69 | 0.70 | 0.00 | 0.03 | 0.00 | 0.491 | 0.708 | 114.76 | 27.9 |
| 16.5 | -0.22 | -0.20 | -0.20 | -0.01 | -0.03 | 0.00 | 0.59 | 0.63 | 0.63 | 0.00 | 0.03 | -0.01 | 0.471 | 0.656 | 109.65 | 27.4 |
| 17.0 | -0.11 | -0.14 | -0.14 | 0.00 | -0.03 | 0.00 | 0.56 | 0.55 | 0.57 | 0.00 | 0.03 | 0.00 | 0.471 | 0.594 | 102.40 | 25.1 |
| 17.5 | -0.07 | -0.06 | -0.07 | 0.00 | -0.03 | 0.00 | 0.47 | 0.51 | 0.51 | 0.00 | 0.01 | 0.00 | 0.466 | 0.533 | 94.59 | 23.4 |
| 18.0 | -0.02 | -0.02 | -0.03 | 0.00 | -0.03 | 0.00 | 0.44 | 0.47 | 0.46 | 0.00 | -0.01 | 0.00 | 0.466 | 0.490 | 89.47 | 22.1 |
| 18.5 | 0.06 | 0.06 | 0.03 | 0.00 | -0.02 | 0.00 | 0.40 | 0.43 | 0.42 | 0.00 | -0.01 | -0.01 | 0.484 | 0.430 | 80.62 | 18.9 |
| 19.0 | 0.13 | 0.12 | 0.12 | 0.00 | -0.02 | 0.00 | 0.43 | 0.47 | 0.42 | 0.00 | -0.03 | 0.00 | 0.538 | 0.409 | 78.83 | 15.1 |
| 19.5 | 0.14 | 0.12 | 0.13 | 0.00 | -0.01 | 0.00 | 0.37 | 0.37 | 0.38 | 0.00 | -0.02 | 0.00 | 0.510 | 0.364 | 71.99 | 15.5 |
| 20.0 | 0.20 | 0.18 | 0.19 | 0.00 | 0.00 | 0.00 | 0.36 | 0.37 | 0.36 | 0.00 | -0.01 | 0.00 | 0.546 | 0.331 | 67.11 | 12.6 |
| 20.5 | 0.21 | 0.20 | 0.21 | 0.00 | 0.00 | 0.00 | 0.33 | 0.35 | 0.33 | 0.00 | -0.01 | 0.00 | 0.549 | 0.309 | 64.11 | 12.0 |
| 21.0 | 0.21 | 0.21 | 0.20 | 0.00 | 0.00 | 0.00 | 0.28 | 0.29 | 0.29 | 0.00 | -0.01 | 0.00 | 0.528 | 0.272 | 57.84 | 12.3 |
| 21.5 | 0.26 | 0.24 | 0.24 | 0.00 | 0.00 | 0.00 | 0.27 | 0.27 | 0.27 | 0.00 | -0.01 | 0.00 | 0.553 | 0.244 | 53.15 | 10.5 |
| 22.0 | 0.28 | 0.27 | 0.28 | 0.00 | 0.00 | 0.00 | 0.25 | 0.25 | 0.25 | 0.00 | -0.01 | 0.00 | 0.569 | 0.220 | 49.00 | 9.3 |
| 22.5 | 0.31 | 0.30 | 0.31 | 0.00 | 0.00 | 0.00 | 0.23 | 0.25 | 0.23 | 0.00 | -0.01 | 0.00 | 0.589 | 0.198 | 45.18 | 8.1 |
| 23.0 | 0.34 | 0.33 | 0.33 | 0.00 | 0.00 | 0.00 | 0.22 | 0.22 | 0.21 | 0.00 | 0.00 | 0.00 | 0.603 | 0.179 | 41.66 | 7.3 |
| 23.5 | 0.36 | 0.36 | 0.35 | 0.00 | 0.00 | 0.00 | 0.20 | 0.20 | 0.21 | 0.00 | -0.01 | 0.00 | 0.618 | 0.164 | 39.01 | 6.5 |
| 24.0 | 0.38 | 0.38 | 0.37 | 0.00 | 0.00 | 0.00 | 0.18 | 0.19 | 0.18 | 0.00 | 0.00 | 0.00 | 0.632 | 0.146 | 35.61 | 5.8 |
| 24.5 | 0.40 | 0.40 | 0.40 | 0.00 | 0.01 | 0.00 | 0.17 | 0.17 | 0.17 | 0.00 | 0.00 | 0.00 | 0.646 | 0.133 | 33.07 | 5.3 |
| 25.0 | 0.42 | 0.42 | 0.42 | 0.00 | 0.00 | 0.00 | 0.16 | 0.16 | 0.16 | 0.00 | 0.00 | 0.00 | 0.660 | 0.122 | 30.91 | 4.7 |

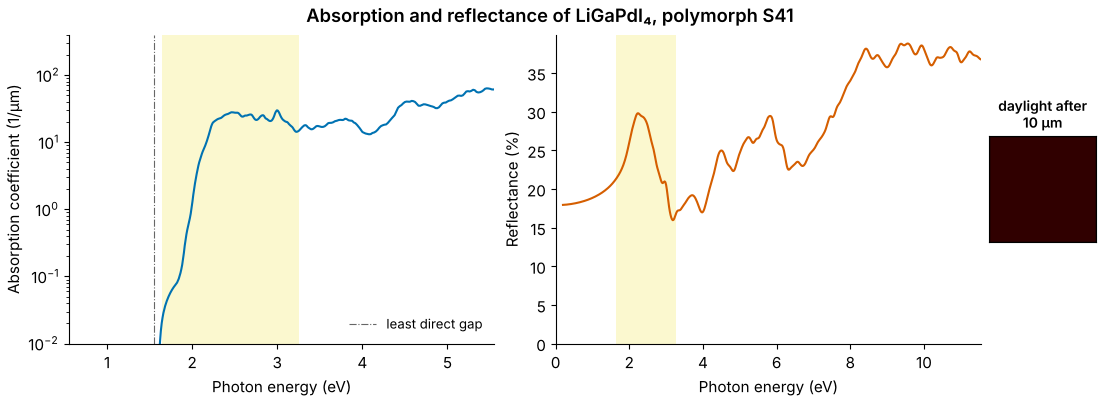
The absorption coefficient of the mean permittivity (left), and the reflectance face on as a mean over polarisations, smoothed by 0.05 eV (middle), moved up by 0.44 eV to HSE06's gap. Yellow marks the visible range. The square is the colour of daylight after 10 µm of the crystal, with no loss to reflection.

Daylight that has passed 10 µm of the crystal has the CIELAB coordinates L* 4, a* 28, b* 6, which is dark purple-red. With no shift it has L* 0, a* 0, b* 0, which is black. Daylight and the eye are the CIE's standards, D65 and the observer of 1931.

These are the most prominent peaks of the mean ε₂ between bands below 12 eV, after smoothing by 0.1 eV. The shares are those of the transitions within 0.25 eV of each, by the shells on which they start and end.

| Energy (eV) | ε₂ | Largest shares |
| --- | --- | --- |
| 2.40 | 5.76 | I p → Ga s 19%, I p → I p 18% and I p → Pd d 17% |
| 5.80 | 6.58 | I p → I p 17%, I p → Ga p 11% and Pd d → I p 10% |
| 8.00 | 7.34 | I p → I d 17%, I p → I p 13% and I p → Ga s 10% |


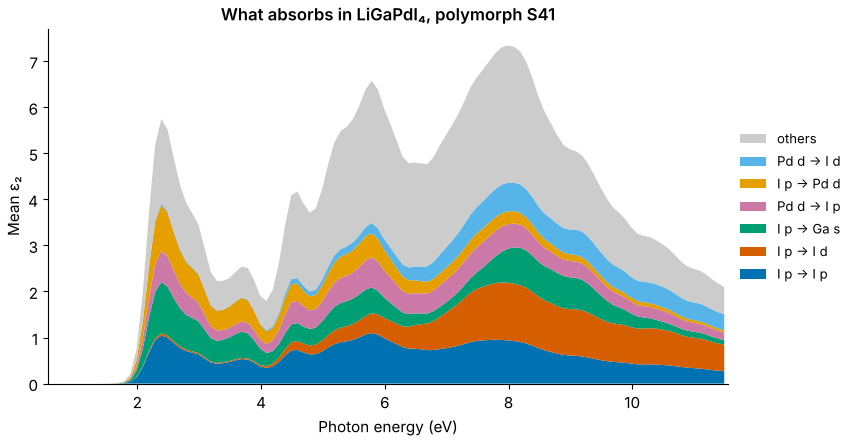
The mean ε₂, moved up by 0.44 eV to HSE06's gap, smoothed by 0.1 eV and split by the shells on which its transitions start and end. The shares are those at the coarser mesh's points, by the states' weights in the atoms' spheres.

#### Energy loss and films

A fast electron loses energy in proportion to −Im(1/ε), which peaks at a plasmon, where ε₁ passes through zero. A peak at which ε₁ stays far from zero comes from transitions between bands, and the main plasmon can lie above the range shown. Local fields, which are left out, move such peaks, and transitions above 30 eV count here only by their static part.

A free-standing film of thickness d passes the share |(1 − r²) e^(iδ) / (1 − r² e^(2iδ))|² of the light, with r = (√ε − 1)/(√ε + 1) and δ = 2π √ε d/λ. The table gives it in %, for the mean permittivity.

| Wavelength (nm) | 50 nm | 200 nm | 1000 nm |
| --- | --- | --- | --- |
| 193 | 2.0 | 0.0 | 0.0 |
| 248 | 8.5 | 0.0 | 0.0 |
| 355 | 28.9 | 2.2 | 0.0 |
| 405 | 24.0 | 1.0 | 0.0 |
| 486 | 16.0 | 0.3 | 0.0 |
| 589 | 26.5 | 14.9 | 0.1 |
| 656 | 38.1 | 57.7 | 67.2 |
| 1064 | 64.1 | 98.6 | 75.5 |
| 1550 | 79.1 | 52.9 | 65.7 |
| 2500 | 90.7 | 50.6 | 99.8 |

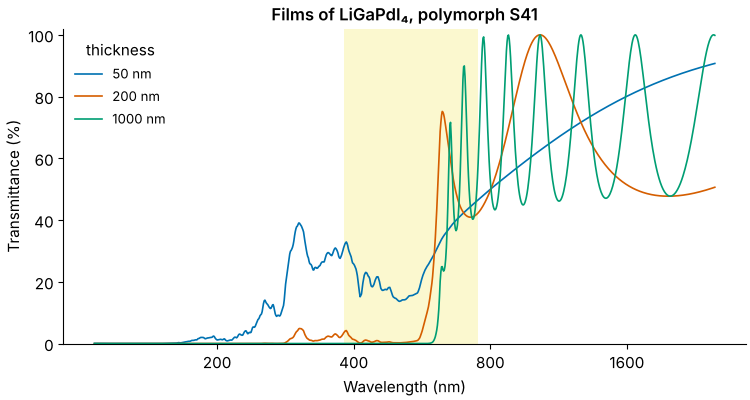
The transmittance of free-standing films of fine grains, with their interference fringes, moved up by 0.44 eV to HSE06's gap. Yellow marks the visible range.

#### Refractive index

Under the gap the principal indices are the roots of the tensor's eigenvalues, and the birefringence is the greatest less the least. The lattice's part, which lowers the index in the infrared, is left out.

| Wavelength (nm) | Least | Middle | Greatest | Mean | Birefringence |
| --- | --- | --- | --- | --- | --- |
| 1064 | 2.436 | 2.552 | 2.705 | 2.564 | 0.270 |
| 1550 | 2.396 | 2.502 | 2.629 | 2.509 | 0.234 |
| 2500 | 2.377 | 2.478 | 2.594 | 2.483 | 0.218 |
| 5000 | 2.368 | 2.467 | 2.579 | 2.471 | 0.211 |

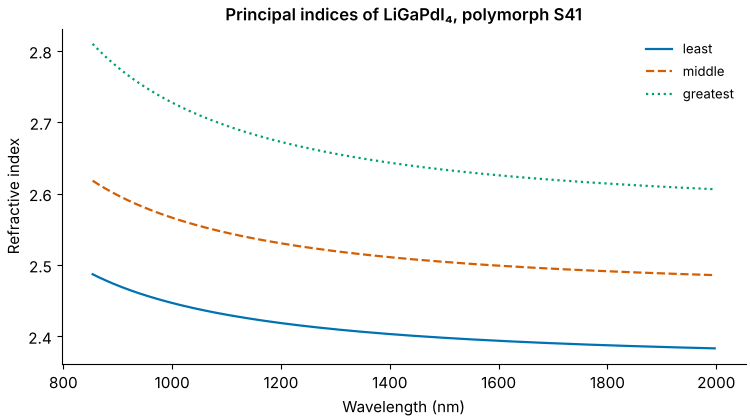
The three principal refractive indices where the crystal doesn't absorb by direct transitions, moved up by 0.44 eV to HSE06's gap. The lattice's part is left out.

Up to 1.16 eV the mean permittivity fits Sellmeier's form n² = 3.8915 + 2.2050 λ²/(λ² − 0.20619), with λ in µm, and misses by 1.2e-04 as a root mean square. From it come the group index, n − λ dn/dλ, and the dispersion of the group velocity, λ³/(2πc²) d²n/dλ². The lattice's part, which turns the dispersion negative in the infrared, is left out.

| Wavelength (nm) | Index | Group index | Dispersion (fs²/mm) |
| --- | --- | --- | --- |
| 1550 | 2.511 | 2.601 | 827 |
| 2500 | 2.484 | 2.516 | 433 |

#### Excitons

The gap is indirect, so this is the exciton between the two band edges, and not the one that light makes directly. The band structure's run gave the edges' curvatures along x, y and z, as inverse masses in units of the free electron's: 0.546, 3.391, 0.283 for holes and 2.247, 1.050, 1.008 for electrons. Their means are 1.407 and 1.435, so the reduced mass is μ = 1/(1.407 + 1.435) = 0.352. With the electronic permittivity ε = 6.10, the hydrogen model binds an exciton by 13.606 eV × μ/ε² = 129 meV, at a radius of 0.529 Å × ε/μ = 9.2 Å. The model leaves out the masses' anisotropy, and the lattice's own screening, which would lower the binding. kT at 300 K is 25.9 meV.

#### As a solar absorber

A film of thickness d with a mirror behind it absorbs the share 1 − exp(−2αd) of each energy in the standard spectrum AM1.5G (ASTM G173, 1000 W/m²), which gives its short-circuit current J. Its dark current is taken as the emission of a perfect absorber with its gap of 1.4084 eV, without spin–orbit coupling, at 300 K: J₀ = 2πq (kT)³ (x² + 2x + 2) exp(−x)/(h³c²) = 1.84e-18 mA/cm², with q the electron's charge and x the gap over kT. So a weak edge lowers the current, and isn't allowed to raise the open-circuit voltage, V = kT ln(J/J₀ + 1)/q. The efficiency is the greatest power on the diode's curve, J × V × the fill factor, over the sunlight's. All the sunlight above the gap would give 32.5 mA/cm² and 33.3%, which is Shockley and Queisser's limit. Defects, reflection and transport are left out.

| Thickness (nm) | J (mA/cm²) | Share of the light above the gap (%) | V (V) | Fill factor | Efficiency (%) |
| --- | --- | --- | --- | --- | --- |
| 50 | 11.32 | 35 | 1.118 | 0.892 | 11.3 |
| 100 | 13.33 | 41 | 1.123 | 0.892 | 13.4 |
| 200 | 14.55 | 45 | 1.125 | 0.892 | 14.6 |
| 500 | 15.92 | 49 | 1.127 | 0.893 | 16.0 |
| 1000 | 17.07 | 52 | 1.129 | 0.893 | 17.2 |
| 2000 | 18.40 | 57 | 1.131 | 0.893 | 18.6 |
| 5000 | 20.52 | 63 | 1.134 | 0.893 | 20.8 |

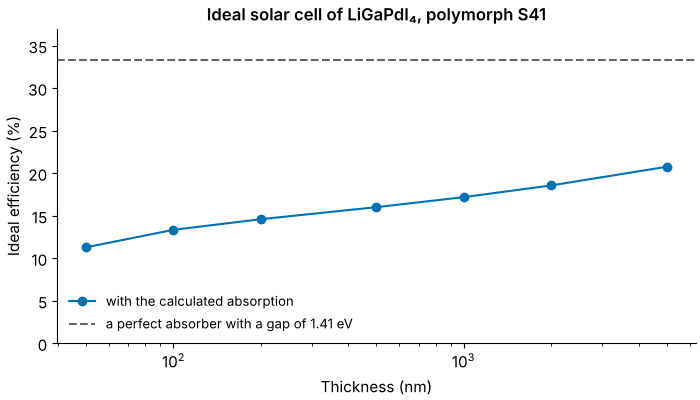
An ideal solar cell's efficiency against the film's thickness, with two passes of the light and a perfect absorber's dark current.

#### Error bars

Each value was found again from the coarser mesh's spectrum, and with the gap raised by its own error bar. Its error bar is the root of the sum of the two changes' squares. That covers the sampling of the Brillouin zone alone. The last column has each value with r²SCAN+rVV10's own gap, and so shows how much it hangs on the functional. Neither covers excitons, local fields or the lattice's motion.

|  | Finer mesh | Coarser mesh | Gap raised by its error bar | ± | With no shift |
| --- | --- | --- | --- | --- | --- |
| Mean electronic permittivity after the shift | 6.096 | 6.104 | 6.096 | 0.007 | 6.634 |
| Least principal permittivity | 5.595 | 5.594 | 5.594 | 0.000 | 6.020 |
| Greatest principal permittivity | 6.625 | 6.644 | 6.625 | 0.019 | 7.300 |
| Mean index at 1064 nm | 2.5643 | 2.5665 | 2.5643 | 0.0022 | – |
| Birefringence at 1064 nm without local fields | 0.2699 | 0.2746 | 0.2699 | 0.0047 | – |
| Energy at which absorption first reaches 1 per µm (eV) | 1.990 | 1.953 | 1.990 | 0.037 | 1.566 |
| Absorption 0.5 eV above the least direct gap (1/µm) | 3.32 | 3.57 | 3.31 | 0.25 | 2.56 |
| Absorption 1 eV above the least direct gap (1/µm) | 26.53 | 27.56 | 26.53 | 1.03 | 21.69 |
| Ideal solar efficiency of a 500 nm film (%) | 16.02 | 16.89 | 16.01 | 0.87 | 17.27 |
| Ideal solar efficiency of a 2 µm film (%) | 18.57 | 19.50 | 18.57 | 0.93 | 19.37 |
| Solar limit of a perfect absorber with the same gap (%) | 33.30 | 33.30 | 33.30 | 0.00 | 31.33 |
| Reflectance at 589 nm (%) | 28.21 | 28.56 | 28.21 | 0.35 | 27.81 |

The error bar of HSE06's gaps is the 0.0002 eV between its two meshes, and covers the mesh alone.

#### Limits

The least gap is 0.14 eV under the least direct one, and absorption between the two, which needs a phonon, is left out.

The shift rests on HSE06. Another hybrid can give another gap, which the error bars don't cover.

Tetrahedra give too little absorption just above a light band's edge, and that converges slowly with the mesh. So the onset may be too high, and any thin film's efficiency too low, by more than their error bars.

Local fields differ between the axes, so they can change the birefringence by far more than its error bar here. A self-consistent response to a field includes them, and this spectrum doesn't.



Further known sources of error: the limited number of empty bands.

## Thermoelectric transport in LiGaPdI4 (S41)

The bands are VASP's, in r²SCAN, with a Hubbard U where the polymorph has one.

The values are those of state S41, which stands for the polymorph. The bands, and any rates of scattering, are those of the calculation of the carriers.

### From the bands alone

The Seebeck coefficient S is the mean entropy that a carrier takes with it, over its charge. It depends on how the time between collisions changes with energy, and not on its size, so with few carriers, all of one kind, the bands nearly settle it. Rigid bands are filled to each doping. Two simple models show how much it hangs on the scattering: one time for all carriers, and a rate in proportion to the density of states, as sound waves give. σ/τ is the conductivity for each second of that one time. A mean S is tr(σS)/tr σ, in which each direction counts by its conductivity, so off-diagonal terms can put it outside the three entries shown. The second model's rate can turn the sign of S, which is that model's doing and no prediction. Where heat excites about as many carriers as the doping gives, electrons and holes cancel in S, which then hangs on the gap and on the ratio of their times.

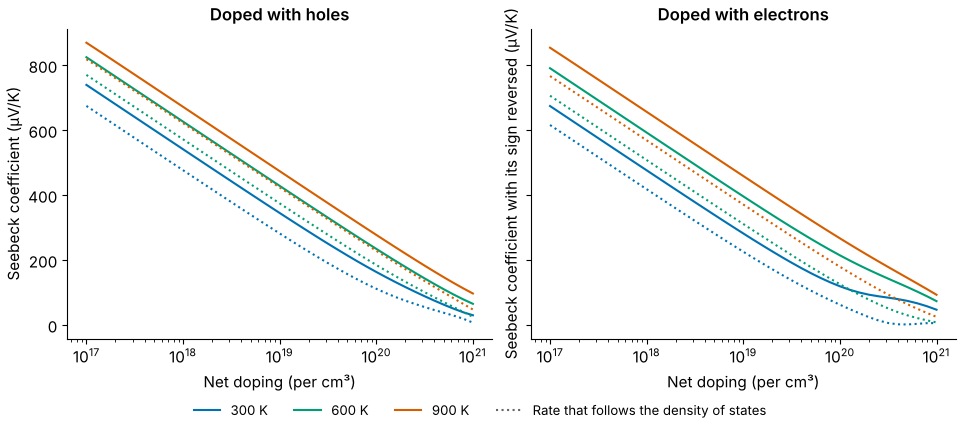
The Seebeck coefficient of LiGaPdI4 (S41) from its bands alone, for grains side by side. Solid lines give every carrier the same time between collisions, and dotted ones a rate of scattering in proportion to the density of states.

With holes, BoltzTraP2's sums give the following, with S in μV/K:

| T (K) | Net doping per cm³ | Fermi level into the band (eV) | S xx | S yy | S zz | Mean S | Mean S in the second model | σ/τ (S/(m s)) |
| --- | --- | --- | --- | --- | --- | --- | --- | --- |
| 300 | 10¹⁷ | −0.157 | +736 | +742 | +718 | +740 | +675 | 3.36×10¹⁵ |
| 300 | 3×10¹⁷ | −0.128 | +642 | +647 | +623 | +645 | +580 | 1.01×10¹⁶ |
| 300 | 10¹⁸ | −0.097 | +538 | +544 | +519 | +542 | +477 | 3.36×10¹⁶ |
| 300 | 3×10¹⁸ | −0.068 | +444 | +449 | +425 | +447 | +383 | 1.01×10¹⁷ |
| 300 | 10¹⁹ | −0.036 | +342 | +347 | +323 | +345 | +282 | 3.34×10¹⁷ |
| 300 | 3×10¹⁹ | −0.004 | +251 | +257 | +233 | +255 | +195 | 9.92×10¹⁷ |
| 300 | 10²⁰ | +0.039 | +158 | +165 | +143 | +163 | +112 | 3.19×10¹⁸ |
| 300 | 3×10²⁰ | +0.097 | +81 | +94 | +89 | +92 | +57 | 8.69×10¹⁸ |
| 300 | 10²¹ | +0.210 | +30 | +28 | +71 | +30 | +7 | 2.09×10¹⁹ |
| 600 | 10¹⁷ | −0.374 | +818 | +825 | +840 | +825 | +771 | 2.81×10¹⁵ |
| 600 | 3×10¹⁷ | −0.318 | +723 | +731 | +746 | +730 | +676 | 8.43×10¹⁵ |
| 600 | 10¹⁸ | −0.255 | +619 | +627 | +642 | +627 | +572 | 2.81×10¹⁶ |
| 600 | 3×10¹⁸ | −0.198 | +525 | +532 | +548 | +532 | +478 | 8.42×10¹⁶ |
| 600 | 10¹⁹ | −0.135 | +421 | +429 | +445 | +429 | +375 | 2.80×10¹⁷ |
| 600 | 3×10¹⁹ | −0.076 | +328 | +335 | +353 | +335 | +282 | 8.33×10¹⁷ |
| 600 | 10²⁰ | −0.006 | +227 | +234 | +260 | +235 | +185 | 2.69×10¹⁸ |
| 600 | 3×10²⁰ | +0.071 | +141 | +146 | +192 | +148 | +105 | 7.45×10¹⁸ |
| 600 | 10²¹ | +0.195 | +76 | +57 | +151 | +65 | +25 | 1.88×10¹⁹ |
| 900 | 10¹⁷ | −0.617 | +868 | +866 | +930 | +870 | +819 | 2.28×10¹⁵ |
| 900 | 3×10¹⁷ | −0.532 | +777 | +771 | +839 | +776 | +725 | 6.82×10¹⁵ |
| 900 | 10¹⁸ | −0.439 | +673 | +668 | +736 | +672 | +622 | 2.27×10¹⁶ |
| 900 | 3×10¹⁸ | −0.353 | +579 | +573 | +642 | +578 | +527 | 6.81×10¹⁶ |
| 900 | 10¹⁹ | −0.259 | +475 | +469 | +538 | +474 | +424 | 2.26×10¹⁷ |
| 900 | 3×10¹⁹ | −0.172 | +381 | +375 | +445 | +380 | +330 | 6.74×10¹⁷ |
| 900 | 10²⁰ | −0.073 | +280 | +272 | +347 | +278 | +229 | 2.19×10¹⁸ |
| 900 | 3×10²⁰ | +0.027 | +192 | +180 | +266 | +187 | +140 | 6.11×10¹⁸ |
| 900 | 10²¹ | +0.166 | +115 | +84 | +188 | +97 | +48 | 1.60×10¹⁹ |

With four different tenths of the k-points left out of the fit, the mean S at 300 K and 10¹⁹ holes per cm³ is +344.5, +344.7, +344.6 and +345.0.

With electrons, BoltzTraP2's sums give the following, with S in μV/K:

| T (K) | Net doping per cm³ | Fermi level into the band (eV) | S xx | S yy | S zz | Mean S | Mean S in the second model | σ/τ (S/(m s)) |
| --- | --- | --- | --- | --- | --- | --- | --- | --- |
| 300 | 10¹⁷ | −0.138 | −672 | −678 | −676 | −675 | −616 | 3.68×10¹⁵ |
| 300 | 3×10¹⁷ | −0.110 | −577 | −583 | −581 | −580 | −522 | 1.10×10¹⁶ |
| 300 | 10¹⁸ | −0.078 | −474 | −480 | −478 | −477 | −418 | 3.68×10¹⁶ |
| 300 | 3×10¹⁸ | −0.049 | −380 | −386 | −384 | −383 | −325 | 1.10×10¹⁷ |
| 300 | 10¹⁹ | −0.015 | −279 | −286 | −283 | −282 | −226 | 3.65×10¹⁷ |
| 300 | 3×10¹⁹ | +0.021 | −192 | −201 | −197 | −196 | −142 | 1.08×10¹⁸ |
| 300 | 10²⁰ | +0.077 | −113 | −127 | −121 | −119 | −62 | 3.39×10¹⁸ |
| 300 | 3×10²⁰ | +0.152 | −71 | −101 | −88 | −85 | −7 | 9.04×10¹⁸ |
| 300 | 10²¹ | +0.254 | −42 | −60 | −37 | −47 | −6 | 2.43×10¹⁹ |
| 600 | 10¹⁷ | −0.340 | −779 | −810 | −790 | −791 | −706 | 3.14×10¹⁵ |
| 600 | 3×10¹⁷ | −0.283 | −684 | −715 | −696 | −697 | −612 | 9.40×10¹⁵ |
| 600 | 10¹⁸ | −0.221 | −580 | −612 | −592 | −593 | −508 | 3.13×10¹⁶ |
| 600 | 3×10¹⁸ | −0.164 | −486 | −518 | −498 | −499 | −414 | 9.39×10¹⁶ |
| 600 | 10¹⁹ | −0.100 | −384 | −415 | −395 | −396 | −311 | 3.11×10¹⁷ |
| 600 | 3×10¹⁹ | −0.039 | −293 | −325 | −305 | −306 | −220 | 9.21×10¹⁷ |
| 600 | 10²⁰ | +0.036 | −201 | −236 | −213 | −215 | −126 | 2.94×10¹⁸ |
| 600 | 3×10²⁰ | +0.119 | −132 | −167 | −141 | −146 | −54 | 7.94×10¹⁸ |
| 600 | 10²¹ | +0.235 | −69 | −90 | −60 | −74 | −8 | 2.04×10¹⁹ |
| 900 | 10¹⁷ | −0.577 | −843 | −874 | −849 | −854 | −767 | 2.49×10¹⁵ |
| 900 | 3×10¹⁷ | −0.492 | −749 | −782 | −755 | −760 | −673 | 7.45×10¹⁵ |
| 900 | 10¹⁸ | −0.399 | −645 | −678 | −651 | −657 | −569 | 2.48×10¹⁶ |
| 900 | 3×10¹⁸ | −0.313 | −551 | −584 | −557 | −562 | −475 | 7.44×10¹⁶ |
| 900 | 10¹⁹ | −0.219 | −447 | −480 | −453 | −459 | −371 | 2.47×10¹⁷ |
| 900 | 3×10¹⁹ | −0.132 | −354 | −387 | −360 | −366 | −278 | 7.33×10¹⁷ |
| 900 | 10²⁰ | −0.031 | −256 | −288 | −261 | −267 | −179 | 2.36×10¹⁸ |
| 900 | 3×10²⁰ | +0.071 | −173 | −202 | −175 | −183 | −97 | 6.47×10¹⁸ |
| 900 | 10²¹ | +0.207 | −90 | −109 | −82 | −93 | −25 | 1.67×10¹⁹ |

With four different tenths of the k-points left out of the fit, the mean S at 300 K and 10¹⁹ electrons per cm³ is −282.0, −282.0, −282.1 and −282.3.

### Limits

The error bar on a Seebeck coefficient from the bands alone is its largest change when a tenth of the k-points is left out of the fit. That covers the sampling alone, and not the functional or the model. Along [0 −1 2] the holes' mass is over 3, so their motion that way would be by hopping, and band transport's values along it aren't to be believed. Spin–orbit coupling is left out of S41, though heavy elements make up much of a band edge in the run that relaxed the cell, so that side's mass is uncertain. No power factor is given. It would need the static permittivity and the elastic constants of this cell from DFT. The bands are taken as rigid, and as they are at 0 K. Whether the crystal can be doped so far, or survives these temperatures, isn't decided here.
